# Simulated properties of Sc2SnI8, polymorph S19

The nominal charges in Sc2SnI8 are Sc +3, Sn +2 and I -1. A structure search gave the polymorphs and their orderings their names. “The learned potential” is the interatomic potential of that search. Our DFT code, like VASP, is a plane-wave DFT code. These logs supplement a report on the compound, whose other calculations supply the inputs that aren't derived here.

S19, an ordered state, as relaxed in r²SCAN+rVV10 with no U, in fractional coordinates:
P-1; a 7.392, b 8.067, c 14.567, α 86.3, β 89.9, γ 89.7
Sc 2i 0.251 0.941 0.440
Sc 2i 0.248 0.697 0.198
Sn 2i 0.751 0.580 0.072
I 2i 0.093 0.387 0.147
I 2i 0.430 0.489 0.746
I 2i 0.392 0.771 0.015
I 2i 0.101 0.636 0.381
I 2i 0.930 0.884 0.139
I 2i 0.927 0.127 0.385
I 2i 0.426 0.238 0.496
I 2i 0.596 0.001 0.742
Sc has 6 I at 2.88–2.91 Å; Sn has 6 I at 2.99–3.39 Å.
By those neighbours, the Sc polyhedra share edges with one another and form chains; the Sn polyhedra share edges with one another and form chains. All the bonds between cations and anions together form sheets.

A calculation below may use another cell or other axes, or relax the structure again.

## Charges and bonding of Sc2SnI8 in polymorph S19

It is one ordered structure, in space group P-1.

Bader's analysis divides space at the surfaces across which the electron density has no gradient, so that each nucleus has a basin. The basins were found in the density of all electrons, rebuilt from the projector-augmented waves, with the weights of Yu and Trinkle in critic2. The smooth valence density was then added up in them, since a grid can't resolve the cusps at the nuclei.

The cell has 22 atoms, and these vectors in Å, which fix the axes x, y and z and all fractional coordinates: a₁ = (7.3918, 0.0061, -0.0040); a₂ = (0.0321, 8.0665, -0.0132); a₃ = (0.0307, 0.9746, 14.5342). The density is that of r²SCAN+rVV10 in VASP at 600 eV, on a 3×3×2 mesh of k-points, and is tabulated on a grid of 108×120×216 points.

```
       N       E                     dE             d eps       ncg     rms          rms(c)
DAV:   1    -0.518312791713E+03   -0.51831E+03   -0.57977E+00  3960   0.126E+01    0.453E+00
DAV:   2    -0.518360899066E+03   -0.48107E-01   -0.54419E-01  4432   0.533E+00    0.330E+00
DAV:   3    -0.518365006115E+03   -0.41070E-02   -0.71119E-02  4256   0.204E+00    0.105E+00
DAV:   4    -0.518367980431E+03   -0.29743E-02   -0.26164E-02  4320   0.757E-01    0.386E-01
DAV:   5    -0.518368135541E+03   -0.15511E-03   -0.29953E-03  4184   0.359E-01    0.388E-01
DAV:   6    -0.518368097197E+03    0.38344E-04   -0.54212E-04  3856   0.135E-01    0.292E-01
DAV:   7    -0.518367821378E+03    0.27582E-03   -0.71053E-04  3808   0.167E-01    0.717E-02
DAV:   8    -0.518367759064E+03    0.62314E-04   -0.19554E-04  3760   0.889E-02    0.110E-01
DAV:   9    -0.518367745463E+03    0.13601E-04   -0.15897E-05  1840   0.443E-02    0.674E-02
DAV:  10    -0.518367706669E+03    0.38794E-04   -0.79710E-05  3376   0.590E-02    0.190E-02
DAV:  11    -0.518367687629E+03    0.19039E-04   -0.80097E-06  1688   0.329E-02    0.202E-02
DAV:  12    -0.518367676288E+03    0.11341E-04   -0.45552E-06  1800   0.401E-02    0.855E-03
DAV:  13    -0.518367675785E+03    0.50329E-06   -0.25826E-06  1712   0.346E-02
   1 F= -.51836768E+03 E0= -.51836768E+03  d E =-.146219E-39
```

This is critic2's table, with the atoms in order of atomic number. Volumes are in bohr³, each of 0.14818 Å³. The last column has the valence electrons in each basin, and the columns cp, ncp and mult, which label the sites, aren't used. Nor are Pop and Lap, the sums of the whole density and its Laplacian, which the cusps spoil.

```
* Integrated atomic properties
# Integrable properties 1 to 4
# Id   cp   ncp   Name  Z   mult     Volume            Pop             Lap          electrons
  1    1    1      Sc   21  --   7.85626028E+01  1.85042988E+01  1.03704411E-02  9.21424589E+00
  2    2    2      Sc   21  --   7.85496201E+01  1.93805830E+01 -1.24513670E-01  9.22451500E+00
  3    3    1      Sc   21  --   7.85619004E+01  1.86403189E+01  4.47140271E-02  9.21422464E+00
  4    4    2      Sc   21  --   7.85481692E+01  1.82831293E+01 -2.83590100E-02  9.22459052E+00
  5    5    3      Sn   50  --   1.70396982E+02  4.74595062E+01  7.37807251E-02  1.30378639E+01
  6    6    3      Sn   50  --   1.70399217E+02  4.69031916E+01  1.76712822E-02  1.30378771E+01
  7    7    4      I    53  --   3.15139460E+02  5.14883186E+01 -8.35487147E-02  7.53813732E+00
  8    8    5      I    53  --   3.30408953E+02  5.25227309E+01 -3.21124407E-03  7.52510972E+00
  9    9    6      I    53  --   3.20161614E+02  5.17254574E+01 -1.35285275E-01  7.54407737E+00
  10   10   7      I    53  --   3.24492787E+02  5.09630087E+01 -9.18335833E-02  7.59586979E+00
  11   11   8      I    53  --   3.30934924E+02  5.31908801E+01  2.41233839E-01  7.53074315E+00
  12   12   5      I    53  --   3.30434245E+02  5.18448038E+01 -3.28319223E-01  7.52525257E+00
  13   13   6      I    53  --   3.20155852E+02  5.21260404E+01  1.18909288E-01  7.54395562E+00
  14   14   9      I    53  --   3.24417154E+02  5.10711561E+01 -2.38119340E-02  7.59569475E+00
  15   15   9      I    53  --   3.24399830E+02  5.22534791E+01 -3.01811234E-01  7.59571874E+00
  16   16   8      I    53  --   3.30888350E+02  5.24997850E+01  2.61291032E-01  7.53067016E+00
  17   17   10     I    53  --   3.25256744E+02  5.09897034E+01  3.18945414E-01  7.59420671E+00
  18   18   11     I    53  --   3.26095383E+02  5.19484481E+01 -1.13746890E-02  7.59951795E+00
  19   19   7      I    53  --   3.24487264E+02  5.22186661E+01  1.49546461E-01  7.59586784E+00
  20   20   10     I    53  --   3.25244809E+02  5.13738968E+01 -2.90810174E-01  7.59420629E+00
  21   21   11     I    53  --   3.26137747E+02  6.19472469E+01  3.92227767E-01  7.59953693E+00
  22   22   4      I    53  --   3.15130801E+02  5.10829689E+01 -2.05811526E-01  7.53811761E+00
------------------------------------------------------------------------------------------------
  Sum                            5.84880441E+03  1.00841762E+03 -2.22452612E-12  1.84000000E+02
```

critic2 took 15.4 s, reading the grids included, with 16 threads (Intel(R) Xeon(R) Processor).

The basins hold 184.000 of the cell's 184 valence electrons, and fill 866.70 of its 866.70 Å³. An atom's charge is the valence count that the calculation gives it, less the electrons N in its basin. Its radius is that of a sphere of the basin's volume.

| Site | Atoms | Fractional position | Valence | N | Charge (e) | Volume (Å³) | Radius (Å) |
| --- | --- | --- | --- | --- | --- | --- | --- |
| Sc1 | 2 | 0.543 0.300 0.789 | 11 | 9.214 | +1.786 | 11.64 | 1.41 |
| Sc2 | 2 | 0.540 0.057 0.547 | 11 | 9.225 | +1.775 | 11.64 | 1.41 |
| Sn | 2 | 0.043 0.939 0.421 | 14 | 13.038 | +0.962 | 25.25 | 1.82 |
| I1 | 2 | 0.385 0.747 0.496 | 7 | 7.538 | -0.538 | 46.70 | 2.23 |
| I2 | 2 | 0.722 0.849 0.094 | 7 | 7.525 | -0.525 | 48.96 | 2.27 |
| I3 | 2 | 0.684 0.131 0.363 | 7 | 7.544 | -0.544 | 47.44 | 2.25 |
| I4 | 2 | 0.393 0.995 0.729 | 7 | 7.596 | -0.596 | 48.08 | 2.26 |
| I5 | 2 | 0.222 0.243 0.487 | 7 | 7.531 | -0.531 | 49.04 | 2.27 |
| I6 | 2 | 0.219 0.487 0.734 | 7 | 7.596 | -0.596 | 48.07 | 2.26 |
| I7 | 2 | 0.718 0.597 0.845 | 7 | 7.594 | -0.594 | 48.20 | 2.26 |
| I8 | 2 | 0.888 0.360 0.090 | 7 | 7.599 | -0.599 | 48.33 | 2.26 |

For an error bar the charges were found again in r²SCAN with lighter settings: 500 eV, a 2×2×1 mesh, a grid of 90×96×180 points and no rVV10.

```
* Integrated atomic properties
# Integrable properties 1 to 4
# Id   cp   ncp   Name  Z   mult     Volume            Pop             Lap          electrons
  1    1    1      Sc   21  --   7.88046121E+01  2.23818793E+01 -5.08959473E-01  9.21295452E+00
  2    2    2      Sc   21  --   7.87881702E+01  1.78702728E+01  2.82913222E-02  9.22438224E+00
  3    3    1      Sc   21  --   7.88032397E+01  1.81969542E+01 -1.94084039E-02  9.21295629E+00
  4    4    2      Sc   21  --   7.87862689E+01  1.89545811E+01 -3.42157256E-02  9.22440941E+00
  5    5    3      Sn   50  --   1.70367352E+02  5.03474429E+01  1.53871489E-01  1.30312502E+01
  6    6    3      Sn   50  --   1.70368559E+02  4.73692280E+01 -4.98725921E-02  1.30312417E+01
  7    7    4      I    53  --   3.15031917E+02  5.05174248E+01  4.95245003E-02  7.53964887E+00
  8    8    5      I    53  --   3.30542021E+02  5.26199645E+01  1.04562375E-01  7.52645524E+00
  9    9    6      I    53  --   3.20166014E+02  4.90820450E+01 -7.72340845E-02  7.54610200E+00
  10   10   7      I    53  --   3.24345515E+02  4.98660981E+01  3.87941614E-01  7.59609220E+00
  11   11   8      I    53  --   3.30824982E+02  5.18828844E+01  1.14591276E-01  7.53157964E+00
  12   12   5      I    53  --   3.30573267E+02  4.89622600E+01  7.09719555E-02  7.52661225E+00
  13   13   6      I    53  --   3.20161066E+02  5.20909480E+01 -2.37313509E-02  7.54603847E+00
  14   14   9      I    53  --   3.24493049E+02  5.22818988E+01 -2.70450139E-01  7.59691894E+00
  15   15   9      I    53  --   3.24475000E+02  5.05706483E+01  1.53533072E-01  7.59694154E+00
  16   16   8      I    53  --   3.30782734E+02  5.05009181E+01  1.05761830E-01  7.53151148E+00
  17   17   10     I    53  --   3.25081159E+02  5.14393241E+01  1.45812119E-01  7.59479800E+00
  18   18   11     I    53  --   3.25966851E+02  5.13358008E+01 -8.66841602E-03  7.59976909E+00
  19   19   7      I    53  --   3.24338366E+02  5.10644224E+01 -7.75955870E-02  7.59608823E+00
  20   20   10     I    53  --   3.25071843E+02  5.14930717E+01  5.62153028E-02  7.59480640E+00
  21   21   11     I    53  --   3.26008874E+02  4.97494972E+01 -9.55721826E-02  7.59980877E+00
  22   22   4      I    53  --   3.15023550E+02  5.12784478E+01 -2.05368902E-01  7.53963683E+00
------------------------------------------------------------------------------------------------
  Sum                            5.84880441E+03  9.89856012E+02 -1.02473585E-13  1.84000002E+02
```

critic2 took 7.6 s, reading the grids included, with 16 threads (AMD EPYC).

Then they were found with those settings in the hybrid HSE06.

```
       N       E                     dE             d eps       ncg     rms          rms(c)
DAV:   1    -0.107264326460E+03   -0.10726E+03   -0.46089E+00  1556   0.141E+01    0.118E+00
DAV:   2    -0.107324822291E+03   -0.60496E-01   -0.82037E-01  1856   0.642E+00    0.107E+00
DAV:   3    -0.107312965453E+03    0.11857E-01   -0.13020E-01  1744   0.316E+00    0.775E-01
DAV:   4    -0.107313719637E+03   -0.75418E-03   -0.39510E-02  1664   0.156E+00    0.580E-01
DAV:   5    -0.107314948547E+03   -0.12289E-02   -0.10095E-02  1340   0.107E+00    0.452E-01
DAV:   6    -0.107315018538E+03   -0.69991E-04   -0.34930E-03  1092   0.571E-01    0.346E-01
DAV:   7    -0.107314916818E+03    0.10172E-03   -0.83695E-04   784   0.399E-01    0.264E-01
DAV:   8    -0.107314971490E+03   -0.54671E-04   -0.16333E-03   824   0.397E-01    0.200E-01
DAV:   9    -0.107315017770E+03   -0.46280E-04   -0.57068E-04   748   0.369E-01    0.152E-01
DAV:  10    -0.107315059021E+03   -0.41251E-04   -0.46038E-04   740   0.385E-01    0.115E-01
DAV:  11    -0.107315106432E+03   -0.47410E-04   -0.45288E-04   724   0.354E-01    0.875E-02
DAV:  12    -0.107315156774E+03   -0.50342E-04   -0.42694E-04   688   0.368E-01    0.662E-02
DAV:  13    -0.107315207009E+03   -0.50236E-04   -0.40541E-04   688   0.331E-01    0.504E-02
DAV:  14    -0.107315253854E+03   -0.46845E-04   -0.36426E-04   672   0.346E-01
   1 F= -.10731525E+03 E0= -.10731525E+03  d E =-.688306E-43
```

```
* Integrated atomic properties
# Integrable properties 1 to 4
# Id   cp   ncp   Name  Z   mult     Volume            Pop             Lap          electrons
  1    1    1      Sc   21  --   7.83534653E+01  2.23317278E+01 -4.58702137E-01  9.16276626E+00
  2    2    2      Sc   21  --   7.82968688E+01  1.78176760E+01  2.41382214E-02  9.17208778E+00
  3    3    1      Sc   21  --   7.83536190E+01  1.81464898E+01 -1.81231161E-02  9.16277936E+00
  4    4    2      Sc   21  --   7.82958138E+01  1.89020309E+01 -2.90475341E-02  9.17215736E+00
  5    5    3      Sn   50  --   1.69220369E+02  5.03135804E+01  1.25609373E-01  1.29974147E+01
  6    6    3      Sn   50  --   1.69221882E+02  4.73352436E+01 -5.89292382E-02  1.29974292E+01
  7    7    4      I    53  --   3.15552814E+02  5.05375401E+01  4.19924452E-02  7.55973827E+00
  8    8    5      I    53  --   3.30824668E+02  5.26353671E+01  1.13155769E-01  7.54193231E+00
  9    9    6      I    53  --   3.20710661E+02  4.91022198E+01 -7.77914052E-02  7.56625584E+00
  10   10   7      I    53  --   3.24458695E+02  4.98822703E+01  3.54927126E-01  7.61210798E+00
  11   11   8      I    53  --   3.31132359E+02  5.18989031E+01  1.29254758E-01  7.54766019E+00
  12   12   5      I    53  --   3.30857259E+02  4.89777413E+01  7.35367280E-02  7.54212758E+00
  13   13   6      I    53  --   3.20707557E+02  5.21110875E+01 -3.73860525E-02  7.56620544E+00
  14   14   9      I    53  --   3.24625954E+02  5.22984836E+01 -2.41720726E-01  7.61331020E+00
  15   15   9      I    53  --   3.24610433E+02  5.05872761E+01  1.59618450E-01  7.61336897E+00
  16   16   8      I    53  --   3.31089540E+02  5.05170162E+01  1.15817121E-01  7.54762034E+00
  17   17   10     I    53  --   3.25181319E+02  5.14558293E+01  1.40473013E-01  7.61114498E+00
  18   18   11     I    53  --   3.26050195E+02  5.13515526E+01 -7.84206391E-03  7.61544433E+00
  19   19   7      I    53  --   3.24451983E+02  5.10805409E+01 -1.06790524E-01  7.61209097E+00
  20   20   10     I    53  --   3.25171727E+02  5.15095967E+01  6.72486865E-02  7.61114941E+00
  21   21   11     I    53  --   3.26093986E+02  4.97653610E+01 -1.25035295E-01  7.61552450E+00
  22   22   4      I    53  --   3.15543241E+02  5.12985323E+01 -1.84403600E-01  7.55968637E+00
------------------------------------------------------------------------------------------------
  Sum                            5.84880441E+03  9.89856066E+02 -1.70835568E-11  1.84000002E+02
```

The error bar is the root of the sum of the squares of the two changes in each element's mean. It covers the settings and the choice between these two functionals, and not the choice of how to divide space.

| Element | First run (e) | Lighter settings (e) | HSE06 (e) | ± |
| --- | --- | --- | --- | --- |
| Sc | +1.781 | +1.781 | +1.833 | 0.051 |
| Sn | +0.962 | +0.969 | +1.003 | 0.034 |
| I | -0.565 | -0.566 | -0.583 | 0.017 |

Hirshfeld's rule divides space otherwise. It shares the density at each point among the atoms in proportion to their free, neutral densities, and usually gives smaller charges. Here it was applied to the smooth valence density of the first run.

```
* Integrated atomic properties
# Integrable properties 1 to 4
# Id   cp   ncp   Name  Z   mult     Volume            Pop             Lap          electrons
  1    1    1      Sc   21  --   1.97756740E+02  2.00744969E+01  2.17147244E+00  1.07033191E+01
  2    2    2      Sc   21  --   1.95760026E+02  2.09644471E+01  2.18900984E+00  1.07266644E+01
  3    3    1      Sc   21  --   1.97752548E+02  2.02105364E+01  2.16753310E+00  1.07033170E+01
  4    4    2      Sc   21  --   1.95733481E+02  1.98669531E+01  2.19084275E+00  1.07266905E+01
  5    5    3      Sn   50  --   2.40521923E+02  4.81897534E+01  1.02974432E+00  1.37398112E+01
  6    6    3      Sn   50  --   2.40519347E+02  4.76334515E+01  1.02830167E+00  1.37398309E+01
  7    7    4      I    53  --   2.76633419E+02  5.10235516E+01 -6.68449536E-01  7.09447446E+00
  8    8    5      I    53  --   2.94327343E+02  5.20887660E+01 -5.86942706E-01  7.11148557E+00
  9    9    6      I    53  --   2.80730114E+02  5.12598271E+01 -6.73509745E-01  7.09938702E+00
  10   10   7      I    53  --   2.85843011E+02  5.04410405E+01 -7.12449853E-01  7.10127875E+00
  11   11   8      I    53  --   2.94689684E+02  5.27591537E+01 -5.86025796E-01  7.11927813E+00
  12   12   5      I    53  --   2.94334866E+02  5.14108539E+01 -5.86771182E-01  7.11163242E+00
  13   13   6      I    53  --   2.80726878E+02  5.16603752E+01 -6.74653531E-01  7.09923287E+00
  14   14   9      I    53  --   2.84979358E+02  5.05494260E+01 -7.20851562E-01  7.10089586E+00
  15   15   9      I    53  --   2.84960444E+02  5.17317259E+01 -7.21337957E-01  7.10089971E+00
  16   16   8      I    53  --   2.94648883E+02  5.20680251E+01 -5.86468187E-01  7.11917709E+00
  17   17   10     I    53  --   2.85514951E+02  5.04665052E+01 -7.21309785E-01  7.09798514E+00
  18   18   11     I    53  --   2.87684533E+02  5.14272192E+01 -7.13810629E-01  7.10550387E+00
  19   19   7      I    53  --   2.85843616E+02  5.16967384E+01 -7.13566987E-01  7.10131298E+00
  20   20   10     I    53  --   2.85498255E+02  5.08506535E+01 -7.22190668E-01  7.09794420E+00
  21   21   11     I    53  --   2.87714493E+02  6.14259819E+01 -7.19746470E-01  7.10548265E+00
  22   22   4      I    53  --   2.76630500E+02  5.06181365E+01 -6.68819518E-01  7.09439577E+00
------------------------------------------------------------------------------------------------
  Sum                            5.84880441E+03  1.00841762E+03  1.56796531E-09  1.84000000E+02
```

critic2 took 21.9 s, reading the grids included, with 16 threads (Intel(R) Xeon(R) Processor).

| Element | Valence | Mean N | Hirshfeld charge (e) | Bader charge (e) |
| --- | --- | --- | --- | --- |
| Sc | 11 | 10.715 | +0.285 | +1.781 |
| Sn | 14 | 13.740 | +0.260 | +0.962 |
| I | 7 | 7.104 | -0.104 | -0.565 |

The nominal charges are oxidation states that were assumed with the composition, and not calculated, so they need not be this structure's. Against them the mean Bader charges are Sc +1.78 for +3 (59%), Sn +0.96 for +2 (48%) and I -0.57 for -1 (57%).

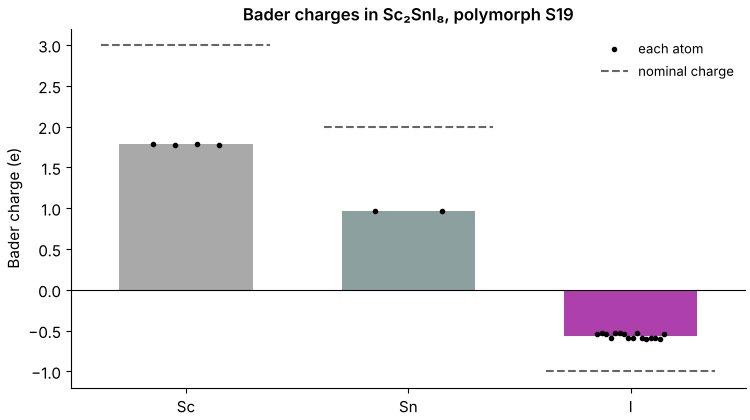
The Bader charge of each atom (dots) and each element's mean (bars), with the assumed nominal charges (dashed).

Neighbours are pairs with no third atom in the sphere that they span, and within 1.2 times either atom's nearest distance, with each distance scaled by the two covalent radii. A contact with under a fifth of the density of the densest one between the same elements is left out, as is one whose line dips twice. Along each pair's straight line the density of all electrons was interpolated, and its least value found. That lies close to the bond critical point of an unbent bond. It is low where closed shells touch, and higher where electrons are shared. Its place divides the distance into two radii.

| Pair | Distance (Å) | In the cell | Least density (e/Å³) | First radius (Å) | Second radius (Å) |
| --- | --- | --- | --- | --- | --- |
| Sc2–I4 | 2.883 | 2 | 0.261 | 1.24 | 1.64 |
| Sc1–I6 | 2.886 | 2 | 0.261 | 1.24 | 1.65 |
| Sc2–I8 | 2.887 | 2 | 0.258 | 1.24 | 1.65 |
| Sc1–I7 | 2.888 | 2 | 0.259 | 1.24 | 1.65 |
| Sc2–I5 | 2.890 | 2 | 0.258 | 1.24 | 1.65 |
| Sc1–I4 | 2.891 | 2 | 0.257 | 1.24 | 1.65 |
| Sc1–I8 | 2.893 | 2 | 0.255 | 1.24 | 1.65 |
| Sc2–I2 | 2.897 | 2 | 0.254 | 1.25 | 1.65 |
| Sc2–I1 | 2.900 | 2 | 0.250 | 1.25 | 1.65 |
| Sc1–I7 | 2.903 | 2 | 0.252 | 1.25 | 1.65 |
| Sc2–I3 | 2.905 | 2 | 0.247 | 1.25 | 1.66 |
| Sc1–I6 | 2.906 | 2 | 0.250 | 1.25 | 1.66 |
| Sn–I2 | 2.989 | 2 | 0.280 | 1.37 | 1.61 |
| Sn–I5 | 3.006 | 2 | 0.272 | 1.38 | 1.62 |
| Sn–I1 | 3.122 | 1 | 0.224 | 1.44 | 1.69 |
| Sn–I1 | 3.123 | 1 | 0.224 | 1.44 | 1.69 |
| Sn–I3 | 3.148 | 1 | 0.215 | 1.45 | 1.70 |
| Sn–I3 | 3.149 | 1 | 0.215 | 1.45 | 1.70 |
| Sn–I3 | 3.356 | 2 | 0.154 | 1.58 | 1.78 |
| Sn–I1 | 3.392 | 1 | 0.146 | 1.59 | 1.80 |
| Sn–I1 | 3.393 | 1 | 0.145 | 1.59 | 1.80 |

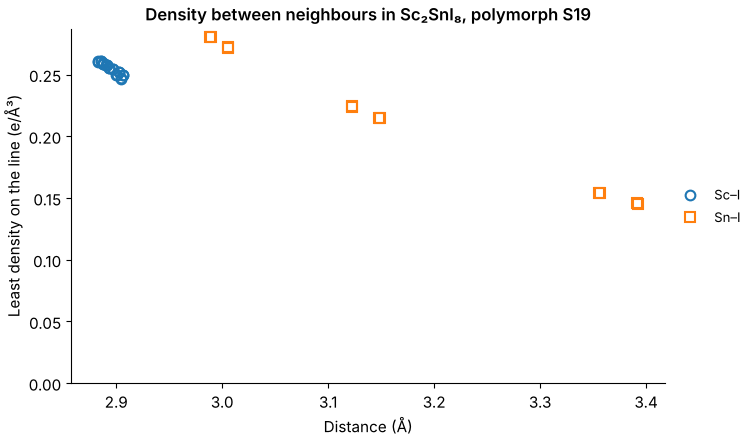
The least electron density on the straight line between each pair of neighbours, against their distance.

This is the density in e/Å³ along the densest contact of each pair of elements, against the share of the way from the first atom to the second.

| Share | Sc–I, 2.89 Å | Sn–I, 2.99 Å |
| --- | --- | --- |
| 0.15 | 7.03 | 17.3 |
| 0.20 | 3.88 | 6.2 |
| 0.25 | 1.74 | 2.1 |
| 0.30 | 0.755 | 0.85 |
| 0.35 | 0.383 | 0.456 |
| 0.40 | 0.272 | 0.32 |
| 0.45 | 0.267 | 0.281 |
| 0.50 | 0.317 | 0.297 |
| 0.55 | 0.408 | 0.359 |
| 0.60 | 0.549 | 0.472 |
| 0.65 | 0.759 | 0.657 |
| 0.70 | 1.12 | 0.981 |
| 0.75 | 2.14 | 1.82 |
| 0.80 | 6.18 | 5.2 |
| 0.85 | 20.7 | 18.4 |

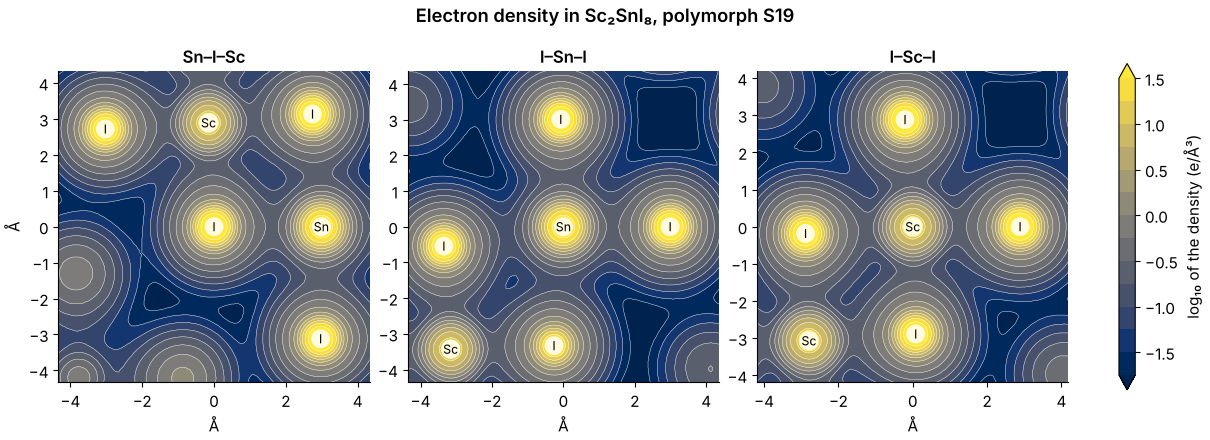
The density of all electrons in planes through Sn–I–Sc, I–Sn–I and I–Sc–I, with contours a quarter of a decade apart. Atoms within 0.35 Å of a plane are labelled.

The electron localisation function, ELF, is near 1 where electrons pair, 0.5 in a uniform gas, and near 0 between closed shells. It was found from the smooth valence orbitals on a grid of 48×48×90 points, so it is only qualitative near a nucleus, and means nothing inside the cores. These are its values along the same lines.

| Share | Sc–I | Sn–I |
| --- | --- | --- |
| 0.25 | 0.80 | 0.24 |
| 0.30 | 0.51 | 0.33 |
| 0.35 | 0.22 | 0.30 |
| 0.40 | 0.17 | 0.30 |
| 0.45 | 0.37 | 0.41 |
| 0.50 | 0.70 | 0.56 |
| 0.55 | 0.84 | 0.71 |
| 0.60 | 0.87 | 0.80 |
| 0.65 | 0.88 | 0.84 |
| 0.70 | 0.87 | 0.84 |
| 0.75 | 0.83 | 0.82 |

| Pair | Mean ELF where the density is least |
| --- | --- |
| Sc–I | 0.26 |
| Sn–I | 0.36 |

Its maxima above 0.6 that lie over 0.45 Å from every nucleus mark bonding pairs, lone pairs, or the closed outer shell of an anion or a cation. One this close to a heavy atom can lie inside its core. In a void with almost no density the function is unreliable. Those over 0.5 Å beyond the nearest atom's covalent radius aren't listed. This is the highest beside each site.

| Nearest site | ELF | Fractional position | Distance (Å) | Next nearest | Its distance (Å) |
| --- | --- | --- | --- | --- | --- |
| I2 | 0.91 | 0.938 0.938 0.644 | 1.01 | Sn | 3.34 |
| I5 | 0.91 | 0.438 0.458 0.156 | 0.99 | Sn | 3.32 |
| I8 | 0.91 | 0.833 0.354 0.611 | 1.02 | Sc1 | 3.37 |
| I4 | 0.91 | 0.125 0.812 0.933 | 0.98 | Sc1 | 3.28 |
| I7 | 0.91 | 0.938 0.083 0.800 | 1.00 | Sc1 | 3.31 |
| I6 | 0.91 | 0.250 0.604 0.722 | 0.98 | I4 | 3.34 |
| I1 | 0.91 | 0.354 0.667 0.544 | 0.95 | I6 | 3.19 |
| I3 | 0.91 | 0.896 0.479 0.367 | 0.97 | I3 | 3.23 |
| Sc1 | 0.88 | 0.604 0.271 0.800 | 0.53 | I7 | 2.37 |
| Sc2 | 0.88 | 0.562 0.062 0.511 | 0.55 | I3 | 2.36 |

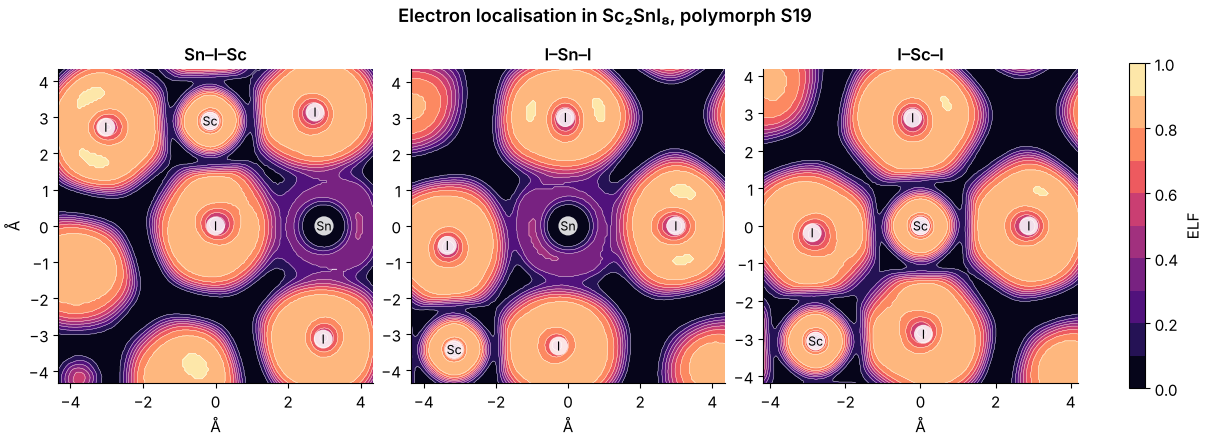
The electron localisation function of the valence electrons in planes through Sn–I–Sc, I–Sn–I and I–Sc–I. Atoms within 0.35 Å of a plane are labelled, and values inside their cores mean nothing. Any specks or ragged edges where the density is low are numerical noise.

VASP averages an electron's electrostatic energy in the smooth density over a small sphere round each nucleus. Between atoms of one element, a lower energy tends to bind the core electrons more tightly. It isn't a core level, which also feels exchange and correlation, and the true shape of the atom's own shells inside its sphere. So calculated core levels can split by more or less. These are VASP's values in eV, with the atoms in order of atomic number.

```
 average (electrostatic) potential at core
       1-105.9797       2-105.8968       3-105.9798       4-105.8971       5 -83.2705
       6 -83.2704       7 -97.6702       8 -97.4389       9 -97.6727      10 -97.4671
      11 -97.4209      12 -97.4375      13 -97.6738      14 -97.4772      15 -97.4775
      16 -97.4217      17 -97.4739      18 -97.4738      19 -97.4669      20 -97.4744
      21 -97.4736      22 -97.6711
```

| Site | Energy at the core (eV) | Below the element's mean (eV) | Madelung potential of the Bader charges (V) | Of the nominal charges (V) |
| --- | --- | --- | --- | --- |
| Sc1 | -105.980 | +0.04 | -11.17 | -19.10 |
| Sc2 | -105.897 | -0.04 | -10.89 | -18.52 |
| Sn | -83.270 | 0.00 | -5.67 | -11.28 |
| I1 | -97.671 | +0.16 | +4.92 | +9.43 |
| I2 | -97.438 | -0.07 | +4.06 | +7.70 |
| I3 | -97.673 | +0.16 | +5.07 | +9.75 |
| I4 | -97.467 | -0.04 | +5.18 | +8.36 |
| I5 | -97.421 | -0.09 | +4.29 | +8.16 |
| I6 | -97.477 | -0.03 | +5.19 | +8.38 |
| I7 | -97.474 | -0.04 | +5.18 | +8.31 |
| I8 | -97.474 | -0.04 | +5.43 | +8.87 |

The Madelung potentials are Ewald sums over point charges at the other nuclei. A higher one binds electrons more tightly, but it leaves out the atom's own charge and the shapes of its neighbours, so it need not follow small shifts. Their energy, E = ½ Σ qV, is -3.05 eV per atom with the Bader charges and -9.29 with the nominal ones.

## Thermal expansion and heat capacity of polymorph S19

The phonons here are calculated in the learned interatomic potential that was used for the structure search.

A harmonic crystal doesn't expand. A real one does because its frequencies change with strain, so that straining it can lower the phonons' free energy at the cost of some elastic energy. Two routes are taken. The first expands to first order about the static structure, which gives every direction. The second finds the least of the free energy over several volumes, which also gives the bulk modulus against temperature, but it keeps the static shape of the cell at each volume. Neither includes the change of frequency that the phonons' own amplitudes bring.

### Polymorph S19

The structure (P-1, 22 atoms) was taken from DFT and relaxed again in the learned potential, since phonons need a structure at rest in the forces that are used. Its volume went from 39.396 to 38.338 Å³ per atom, a change of −2.7%, and the furthest that an atom moved within the cell was 0.033 Å. The conventional cell is then a = 7.330, b = 7.979 and c = 14.455 Å, with α = 86.1°, β = 89.9° and γ = 89.8°.

The force constants come from moving each of the 22 atoms of the primitive cell by ±0.02 Å along three axes, in a supercell of 1144 atoms whose shortest repeat is 36.8 Å. On a mesh of 12×10×6 wave vectors, which avoids Γ, the frequencies reach 8.01 THz and average 3.00 THz. The lowest is 0.10 THz, so none is imaginary.

The mesh's modes are spread as follows, per atom of the crystal. Each mode is divided among the elements by their shares of its kinetic energy.

| Frequency (THz) | All | Sc | Sn | I |
| --- | --- | --- | --- | --- |
| 0.00 to 0.27 | 0.0038 | 0.0003 | 0.0004 | 0.0031 |
| 0.27 to 0.53 | 0.0331 | 0.0022 | 0.0036 | 0.0272 |
| 0.53 to 0.80 | 0.1415 | 0.0065 | 0.0191 | 0.1159 |
| 0.80 to 1.07 | 0.1583 | 0.0072 | 0.0176 | 0.1336 |
| 1.07 to 1.34 | 0.1717 | 0.0065 | 0.0154 | 0.1499 |
| 1.34 to 1.60 | 0.2154 | 0.0081 | 0.0157 | 0.1916 |
| 1.60 to 1.87 | 0.2534 | 0.0130 | 0.0184 | 0.2221 |
| 1.87 to 2.14 | 0.2213 | 0.0112 | 0.0259 | 0.1842 |
| 2.14 to 2.40 | 0.2201 | 0.0130 | 0.0164 | 0.1906 |
| 2.40 to 2.67 | 0.1958 | 0.0101 | 0.0127 | 0.1730 |
| 2.67 to 2.94 | 0.1770 | 0.0011 | 0.0067 | 0.1692 |
| 2.94 to 3.20 | 0.2157 | 0.0017 | 0.0062 | 0.2078 |
| 3.20 to 3.47 | 0.0953 | 0.0015 | 0.0287 | 0.0651 |
| 3.47 to 3.74 | 0.2432 | 0.0029 | 0.0269 | 0.2134 |
| 3.74 to 4.01 | 0.0931 | 0.0032 | 0.0405 | 0.0493 |
| 4.01 to 4.27 | 0.0158 | 0.0007 | 0.0079 | 0.0073 |
| 5.07 to 5.34 | 0.0364 | 0.0288 | 0.0007 | 0.0068 |
| 5.34 to 5.61 | 0.0545 | 0.0422 | 0.0023 | 0.0100 |
| 5.61 to 5.87 | 0.0095 | 0.0079 | 0.0001 | 0.0015 |
| 5.87 to 6.14 | 0.0631 | 0.0519 | 0.0009 | 0.0103 |
| 6.14 to 6.41 | 0.0470 | 0.0390 | 0.0014 | 0.0066 |
| 6.41 to 6.68 | 0.0939 | 0.0778 | 0.0030 | 0.0131 |
| 6.68 to 6.94 | 0.0534 | 0.0448 | 0.0013 | 0.0073 |
| 6.94 to 7.21 | 0.0381 | 0.0333 | 0.0003 | 0.0046 |
| 7.21 to 7.48 | 0.0889 | 0.0777 | 0.0004 | 0.0108 |
| 7.48 to 7.74 | 0.0424 | 0.0371 | 0.0002 | 0.0051 |
| 7.74 to 8.01 | 0.0182 | 0.0156 | 0.0001 | 0.0024 |

#### Heat capacity and entropy

With x = hν/kT, a mode adds k·x²eˣ/(eˣ − 1)² to the heat capacity, k[x/(eˣ − 1) − ln(1 − e⁻ˣ)] to the entropy, and hν/2 + kT ln(1 − e⁻ˣ) to the free energy. These are averaged over the mesh, and given per atom. The mean square frequency is 12.69 THz², which corresponds to a Debye temperature of (h/k)·√(5⟨ν²⟩/3) = 221 K.

| T (K) | Free energy (meV) | Energy (meV) | Entropy (k) | Cv (k) | Cv (J/(g K)) |
| --- | --- | --- | --- | --- | --- |
| 0 | 18.64 | 18.64 | 0.0000 | 0.0000 | 0.0000 |
| 30 | 18.08 | 19.73 | 0.6367 | 1.0704 | 0.0800 |
| 40 | 17.38 | 20.82 | 0.9981 | 1.4440 | 0.1079 |
| 50 | 16.37 | 22.19 | 1.3525 | 1.7306 | 0.1293 |
| 75 | 12.57 | 26.48 | 2.1519 | 2.1973 | 0.1642 |
| 100 | 7.19 | 31.52 | 2.8236 | 2.4615 | 0.1839 |
| 125 | 0.48 | 37.01 | 3.3913 | 2.6201 | 0.1958 |
| 150 | −7.37 | 42.77 | 3.8785 | 2.7203 | 0.2033 |
| 200 | −25.87 | 54.76 | 4.6785 | 2.8325 | 0.2117 |
| 250 | −47.45 | 67.10 | 5.3173 | 2.8895 | 0.2159 |
| 300 | −71.54 | 79.62 | 5.8472 | 2.9219 | 0.2184 |
| 350 | −97.73 | 92.26 | 6.2993 | 2.9420 | 0.2199 |
| 400 | −125.74 | 104.97 | 6.6930 | 2.9552 | 0.2208 |
| 450 | −155.34 | 117.72 | 7.0417 | 2.9644 | 0.2215 |
| 500 | −186.37 | 130.51 | 7.3544 | 2.9711 | 0.2220 |
| 600 | −252.15 | 156.15 | 7.8969 | 2.9798 | 0.2227 |
| 700 | −322.23 | 181.85 | 8.3567 | 2.9851 | 0.2231 |
| 800 | −396.00 | 207.59 | 8.7555 | 2.9885 | 0.2233 |
| 900 | −473.00 | 233.36 | 9.1076 | 2.9909 | 0.2235 |
| 1000 | −552.86 | 259.14 | 9.4229 | 2.9926 | 0.2236 |

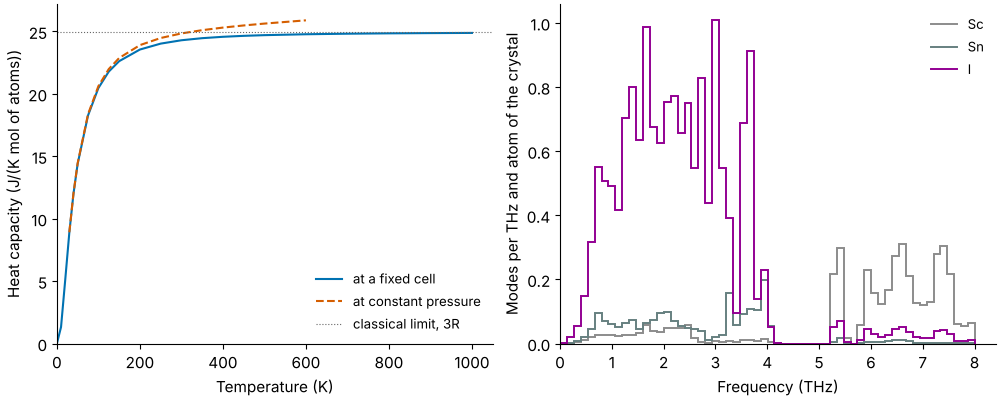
The lattice's heat capacity in S19 (left), and the density of the phonons from which it comes, divided among the elements by their shares of each mode's kinetic energy (right). The curve at constant pressure ends before the strain from warming passes 1.7% in the mean or 3% in one direction.

#### Stiffness

The cell was strained by ±0.6% in each of the six Voigt directions, with shears as engineering strains, and its atoms were relaxed each time. x, y and z are the Cartesian axes in which the conventional cell's unit vectors are a = (1.000, 0.000, 0.000), b = (0.003, 1.000, 0.000), c = (0.002, 0.068, 0.998). Stresses are in GPa, and positive in tension.

| Strain | xx | yy | zz | yz | xz | xy | Energy (meV/atom) | Largest shift (Å) |
| --- | --- | --- | --- | --- | --- | --- | --- | --- |
| +xx | 0.174 | 0.037 | 0.049 | 0.009 | 0.005 | −0.006 | 0.128 | 0.016 |
| −xx | −0.183 | −0.039 | −0.051 | −0.009 | −0.006 | 0.007 | 0.133 | 0.016 |
| +yy | 0.036 | 0.109 | 0.062 | 0.005 | 0.007 | 0.008 | 0.082 | 0.015 |
| −yy | −0.039 | −0.122 | −0.064 | −0.005 | −0.007 | −0.011 | 0.089 | 0.015 |
| +zz | 0.049 | 0.061 | 0.145 | 0.036 | −0.008 | −0.001 | 0.108 | 0.019 |
| −zz | −0.052 | −0.065 | −0.155 | −0.036 | 0.011 | 0.000 | 0.113 | 0.019 |
| +yz | 0.008 | 0.005 | 0.034 | 0.060 | 0.000 | 0.009 | 0.045 | 0.009 |
| −yz | −0.009 | −0.006 | −0.037 | −0.060 | 0.001 | −0.009 | 0.046 | 0.009 |
| +xz | 0.005 | 0.007 | −0.010 | 0.000 | 0.050 | 0.012 | 0.038 | 0.011 |
| −xz | −0.006 | −0.008 | 0.009 | 0.001 | −0.049 | −0.011 | 0.038 | 0.011 |
| +xy | −0.007 | 0.009 | −0.001 | 0.009 | 0.011 | 0.040 | 0.031 | 0.013 |
| −xy | 0.006 | −0.011 | 0.000 | −0.008 | −0.012 | −0.039 | 0.030 | 0.013 |

Each column of the stiffness is the difference between two such stresses over 0.012. So C₁₁ = (0.174 − (−0.183))/0.012 = 29.8 GPa. Making the matrix symmetric and giving it the relaxed structure's symmetry changes no entry by more than 0.1 GPa.

| C (GPa) | xx | yy | zz | yz | xz | xy |
| --- | --- | --- | --- | --- | --- | --- |
| xx | 29.8 | 6.3 | 8.4 | 1.5 | 0.9 | −1.0 |
| yy | 6.3 | 19.2 | 10.5 | 0.9 | 1.2 | 1.6 |
| zz | 8.4 | 10.5 | 25.0 | 5.9 | −1.6 | −0.1 |
| yz | 1.5 | 0.9 | 5.9 | 10.1 | −0.1 | 1.4 |
| xz | 0.9 | 1.2 | −1.6 | −0.1 | 8.2 | 1.9 |
| xy | −1.0 | 1.6 | −0.1 | 1.4 | 1.9 | 6.5 |

Its least eigenvalue is 4.6 GPa, so it resists every strain. Its inverse is the compliance S, and one over the sum of S's upper left nine entries is the static bulk modulus under even pressure, 12.8 GPa.

#### Grüneisen parameters

The force constants were calculated again in each of the twelve strained cells. A mode with eigenvector e and angular frequency ω then has γᵢ = −⟨e|∂D/∂εᵢ|e⟩/(2ω²) = −∂ln ω/∂εᵢ, where D is the dynamical matrix, and its volume parameter is the mean of γ along x, y and z. The optical modes at Γ are these. Modes within 0.005 THz share their mean. No separate long-range electric term is added to the phonons, so the splitting of longitudinal from transverse optical modes is missing at Γ and rough near it.

| Mode | THz | Mostly | γ xx | γ yy | γ zz | γ volume |
| --- | --- | --- | --- | --- | --- | --- |
| 4 | 0.64 | I 86% | 4.53 | 1.79 | 0.91 | 2.41 |
| 5 | 0.64 | I 82% | 3.39 | 2.38 | 2.66 | 2.81 |
| 6 | 0.78 | I 82% | 1.61 | 1.43 | 5.50 | 2.85 |
| 7 | 0.82 | I 87% | 1.16 | 1.05 | 4.61 | 2.27 |
| 8 | 1.01 | I 80% | 0.65 | 2.08 | 2.19 | 1.64 |
| 9 | 1.21 | I 90% | 1.23 | 1.57 | 3.31 | 2.04 |
| 10 | 1.23 | I 89% | 0.92 | 1.29 | 1.73 | 1.31 |
| 11 | 1.32 | I 99% | 1.58 | 1.35 | 0.60 | 1.18 |
| 12 | 1.35 | I 91% | 0.97 | 0.94 | 0.64 | 0.85 |
| 13 | 1.41 | I 89% | 1.24 | 1.43 | 1.65 | 1.44 |
| 14 | 1.46 | I 81% | 0.85 | 1.37 | 2.86 | 1.69 |
| 15 | 1.58 | I 91% | 0.30 | 0.76 | 2.47 | 1.18 |
| 16 | 1.60 | I 89% | 1.74 | 1.07 | 1.32 | 1.38 |
| 17 | 1.67 | I 89% | 1.86 | 0.84 | 0.96 | 1.22 |
| 18 | 1.72 | I 86% | 1.52 | 2.11 | 1.07 | 1.57 |
| 19 | 1.76 | I 95% | 1.86 | 0.93 | 0.59 | 1.13 |
| 20 | 1.79 | I 84% | 0.98 | 1.66 | 1.23 | 1.29 |
| 21 | 1.80 | I 81% | 1.38 | 1.10 | 0.38 | 0.95 |
| 22 | 1.98 | I 77% | 1.25 | 1.27 | 2.69 | 1.74 |
| 23 | 2.01 | I 90% | 1.57 | 1.17 | 0.93 | 1.22 |
| 24 | 2.03 | I 77% | 1.21 | 1.03 | 1.69 | 1.31 |
| 25 | 2.03 | I 79% | 1.21 | 1.03 | 1.69 | 1.31 |
| 26 | 2.12 | I 92% | 1.12 | 0.97 | 1.10 | 1.06 |
| 27 | 2.15 | I 86% | 0.45 | 0.92 | 1.05 | 0.81 |
| 28 | 2.28 | I 86% | 1.11 | 1.64 | 1.58 | 1.45 |
| 29 | 2.29 | I 91% | 0.48 | 0.68 | 0.23 | 0.46 |
| 30 | 2.30 | I 82% | 0.33 | 0.68 | 0.46 | 0.49 |
| 31 | 2.37 | I 89% | 0.58 | 0.43 | 0.62 | 0.54 |
| 32 | 2.39 | I 77% | 0.57 | 1.23 | 2.35 | 1.38 |
| 33 | 2.53 | I 86% | 0.40 | 0.93 | 0.40 | 0.57 |
| 34 | 2.56 | I 89% | 0.31 | 0.51 | 0.16 | 0.33 |
| 35 | 2.66 | I 93% | 0.48 | 0.62 | 0.36 | 0.49 |
| 36 | 2.68 | I 99% | 1.06 | 0.47 | 0.64 | 0.72 |
| 37 | 2.69 | I 86% | 1.10 | 0.61 | 0.81 | 0.84 |
| 38 | 2.69 | I 88% | 0.59 | 0.72 | 0.77 | 0.69 |
| 39 | 2.77 | I 99% | 0.91 | 0.33 | 0.42 | 0.55 |
| 40 | 2.99 | I 94% | 0.84 | 0.50 | 0.54 | 0.63 |
| 41 | 3.00 | I 98% | 0.78 | 0.64 | 0.97 | 0.80 |
| 42 | 3.01 | I 93% | 0.78 | 0.64 | 0.97 | 0.80 |
| 43 | 3.01 | I 99% | 1.56 | 0.32 | 0.45 | 0.78 |
| 44 | 3.09 | I 99% | 1.35 | 0.40 | 0.17 | 0.64 |
| 45 | 3.15 | I 65% | 0.83 | 0.65 | 0.61 | 0.70 |
| 46 | 3.24 | I 73% | 0.68 | 0.52 | 0.47 | 0.56 |
| 47 | 3.55 | I 58% | 0.75 | 0.80 | 0.70 | 0.75 |
| 48 | 3.56 | I 74% | 0.75 | 0.50 | 0.48 | 0.58 |
| 49 | 3.60 | I 90% | 0.54 | 0.51 | 0.50 | 0.52 |
| 50 | 3.61 | I 81% | 0.54 | 0.51 | 0.50 | 0.52 |
| 51 | 3.66 | I 100% | 0.44 | 0.56 | 0.53 | 0.51 |
| 52 | 3.70 | I 99% | 0.47 | 0.26 | 0.45 | 0.39 |
| 53 | 3.86 | I 65% | 0.35 | 0.12 | 0.23 | 0.23 |
| 54 | 3.94 | I 52% | 0.27 | 0.22 | 0.41 | 0.30 |
| 55 | 5.27 | Sc 81% | 0.87 | 0.44 | 0.40 | 0.57 |
| 56 | 5.33 | Sc 79% | 1.01 | 0.33 | 0.46 | 0.60 |
| 57 | 5.81 | Sc 83% | 0.21 | 0.47 | 0.64 | 0.44 |
| 58 | 6.27 | Sc 84% | 0.53 | 0.39 | 0.29 | 0.40 |
| 59 | 6.27 | Sc 84% | 0.53 | 0.39 | 0.29 | 0.40 |
| 60 | 6.29 | Sc 82% | 0.62 | 0.35 | 0.42 | 0.47 |
| 61 | 6.51 | Sc 79% | 0.77 | 0.21 | 0.34 | 0.44 |
| 62 | 6.65 | Sc 84% | 0.65 | 0.35 | 0.52 | 0.51 |
| 63 | 7.04 | Sc 87% | 0.17 | 0.34 | 0.38 | 0.30 |
| 64 | 7.26 | Sc 88% | 0.23 | 0.37 | 0.43 | 0.34 |
| 65 | 7.45 | Sc 88% | 0.17 | 0.48 | 0.65 | 0.43 |
| 66 | 7.64 | Sc 86% | 0.64 | 0.09 | 0.33 | 0.35 |

Over the whole mesh, with the branches numbered by frequency at each wave vector:

| Branch | Range (THz) | Mean γ | Its standard deviation | Heat capacity at 300 K (k) | Mostly |
| --- | --- | --- | --- | --- | --- |
| 1 | 0.10 to 0.71 | 2.35 | 0.61 | 0.997 | I 81% |
| 2 | 0.15 to 0.78 | 2.26 | 0.48 | 0.999 | I 82% |
| 3 | 0.20 to 0.86 | 2.29 | 0.53 | 0.999 | I 81% |
| 4 | 0.52 to 0.93 | 2.28 | 0.44 | 0.999 | I 83% |
| 5 | 0.62 to 0.97 | 2.12 | 0.54 | 0.998 | I 84% |
| 6 | 0.67 to 1.06 | 2.15 | 0.54 | 0.998 | I 85% |
| 7 | 0.85 to 1.13 | 2.01 | 0.66 | 0.998 | I 86% |
| 8 | 0.93 to 1.21 | 1.72 | 0.55 | 0.998 | I 83% |
| 9 | 1.01 to 1.25 | 1.70 | 0.33 | 0.997 | I 87% |
| 10 | 1.17 to 1.33 | 1.43 | 0.27 | 0.997 | I 89% |
| 11 | 1.25 to 1.42 | 1.19 | 0.24 | 0.996 | I 88% |
| 12 | 1.30 to 1.45 | 1.27 | 0.20 | 0.996 | I 91% |
| 13 | 1.33 to 1.49 | 1.29 | 0.22 | 0.996 | I 88% |
| 14 | 1.36 to 1.53 | 1.25 | 0.20 | 0.996 | I 88% |
| 15 | 1.44 to 1.59 | 1.24 | 0.20 | 0.995 | I 89% |
| 16 | 1.52 to 1.65 | 1.17 | 0.15 | 0.995 | I 91% |
| 17 | 1.57 to 1.70 | 1.16 | 0.14 | 0.994 | I 89% |
| 18 | 1.60 to 1.78 | 1.17 | 0.16 | 0.994 | I 89% |
| 19 | 1.63 to 1.83 | 1.13 | 0.15 | 0.994 | I 88% |
| 20 | 1.69 to 1.87 | 1.11 | 0.15 | 0.993 | I 86% |
| 21 | 1.71 to 1.91 | 1.21 | 0.20 | 0.993 | I 86% |
| 22 | 1.75 to 1.99 | 1.36 | 0.24 | 0.992 | I 81% |
| 23 | 1.78 to 2.01 | 1.26 | 0.24 | 0.992 | I 84% |
| 24 | 1.85 to 2.04 | 1.12 | 0.25 | 0.992 | I 84% |
| 25 | 1.96 to 2.12 | 1.09 | 0.25 | 0.991 | I 84% |
| 26 | 2.01 to 2.17 | 1.23 | 0.31 | 0.991 | I 84% |
| 27 | 2.06 to 2.21 | 1.19 | 0.31 | 0.990 | I 85% |
| 28 | 2.08 to 2.27 | 1.22 | 0.31 | 0.990 | I 86% |
| 29 | 2.16 to 2.33 | 0.80 | 0.26 | 0.989 | I 88% |
| 30 | 2.18 to 2.39 | 0.82 | 0.19 | 0.989 | I 88% |
| 31 | 2.30 to 2.42 | 0.86 | 0.19 | 0.988 | I 86% |
| 32 | 2.35 to 2.49 | 1.04 | 0.22 | 0.988 | I 87% |
| 33 | 2.42 to 2.55 | 0.57 | 0.16 | 0.987 | I 87% |
| 34 | 2.48 to 2.59 | 0.60 | 0.18 | 0.987 | I 88% |
| 35 | 2.57 to 2.66 | 0.69 | 0.14 | 0.986 | I 90% |
| 36 | 2.60 to 2.72 | 0.88 | 0.07 | 0.985 | I 90% |
| 37 | 2.68 to 2.79 | 0.61 | 0.09 | 0.984 | I 96% |
| 38 | 2.70 to 2.83 | 0.63 | 0.08 | 0.984 | I 96% |
| 39 | 2.77 to 2.93 | 0.62 | 0.04 | 0.983 | I 97% |
| 40 | 2.89 to 2.99 | 0.66 | 0.05 | 0.982 | I 96% |
| 41 | 2.95 to 3.01 | 0.70 | 0.06 | 0.981 | I 97% |
| 42 | 2.99 to 3.07 | 0.73 | 0.04 | 0.981 | I 98% |
| 43 | 3.01 to 3.14 | 0.65 | 0.05 | 0.980 | I 98% |
| 44 | 3.07 to 3.20 | 0.63 | 0.03 | 0.979 | I 97% |
| 45 | 3.13 to 3.34 | 0.63 | 0.06 | 0.978 | I 69% |
| 46 | 3.21 to 3.45 | 0.68 | 0.06 | 0.977 | I 69% |
| 47 | 3.42 to 3.58 | 0.47 | 0.11 | 0.974 | I 71% |
| 48 | 3.53 to 3.61 | 0.41 | 0.05 | 0.973 | I 92% |
| 49 | 3.57 to 3.67 | 0.44 | 0.03 | 0.973 | I 90% |
| 50 | 3.60 to 3.69 | 0.47 | 0.06 | 0.972 | I 91% |
| 51 | 3.65 to 3.73 | 0.49 | 0.08 | 0.972 | I 84% |
| 52 | 3.69 to 3.85 | 0.38 | 0.06 | 0.971 | I 78% |
| 53 | 3.84 to 3.92 | 0.36 | 0.07 | 0.969 | I 57% |
| 54 | 3.90 to 4.19 | 0.33 | 0.04 | 0.967 | Sn 49% |
| 55 | 5.22 to 5.43 | 0.52 | 0.04 | 0.942 | Sc 78% |
| 56 | 5.31 to 5.53 | 0.53 | 0.05 | 0.940 | Sc 78% |
| 57 | 5.81 to 6.22 | 0.44 | 0.04 | 0.928 | Sc 83% |
| 58 | 5.96 to 6.29 | 0.43 | 0.04 | 0.924 | Sc 82% |
| 59 | 6.22 to 6.59 | 0.42 | 0.04 | 0.916 | Sc 83% |
| 60 | 6.29 to 6.66 | 0.41 | 0.03 | 0.914 | Sc 83% |
| 61 | 6.41 to 6.83 | 0.39 | 0.04 | 0.911 | Sc 83% |
| 62 | 6.61 to 7.06 | 0.36 | 0.04 | 0.906 | Sc 84% |
| 63 | 6.95 to 7.29 | 0.37 | 0.03 | 0.898 | Sc 87% |
| 64 | 7.23 to 7.44 | 0.36 | 0.03 | 0.893 | Sc 87% |
| 65 | 7.37 to 7.61 | 0.43 | 0.04 | 0.889 | Sc 88% |
| 66 | 7.47 to 8.01 | 0.39 | 0.03 | 0.882 | Sc 87% |

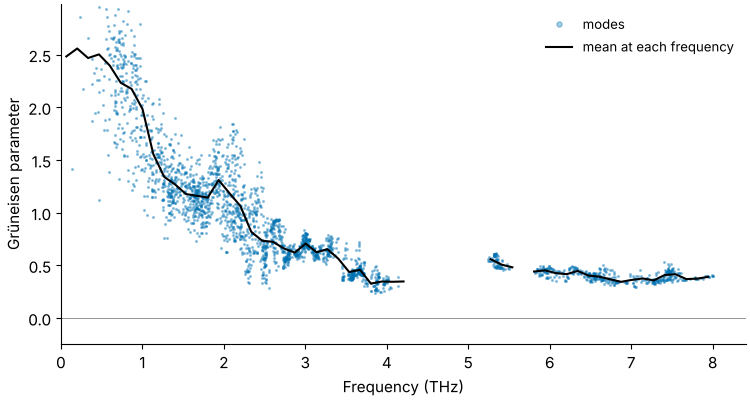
The volume Grüneisen parameters of 2,500 modes of S19 picked at random from the mesh, of which 13 lie outside the plot. A positive one softens as the crystal swells. Modes with a negative one hold 0.0% of the heat capacity at 300 K.

#### Expansion to first order

Warming at a fixed cell builds up a thermal pressure, positive in compression, whose slope with temperature is Σ c·γᵢ/V over the modes, where c is a mode's heat capacity. Letting the cell yield turns that into α = S·Σ c·γ/V. At 300 K, Cv = 2.9219 k per atom and V = 38.338 Å³ per atom, so Cv/V = 1.0522 MPa/K.

| Direction | γ, weighted by heat capacity | Thermal pressure's slope (MPa/K) | α (10⁻⁶/K) |
| --- | --- | --- | --- |
| xx | 0.941 | 0.990 | 19.86 |
| yy | 0.949 | 0.999 | 32.03 |
| zz | 1.013 | 1.066 | 26.26 |
| yz | 0.047 | 0.049 | −16.16 |
| xz | 0.007 | 0.008 | −0.91 |
| xy | −0.004 | −0.004 | −1.34 |

The first three add up to a volume coefficient of 78.1×10⁻⁶/K, and the shears are engineering strains. The tensor's principal values are 19.4, 21.0, 37.7×10⁻⁶/K. Zero-point motion alone swells the static cell by 0.39% in volume. The heat capacity at constant pressure adds T·V·α·C·α, which is 0.0657 k per atom at 300 K.

| T (K) | γ = αBV/Cv | α along a (10⁻⁶/K) | along b | along c | α volume | Volume over the static one (%) | Cp (J/(K mol of atoms)) |
| --- | --- | --- | --- | --- | --- | --- | --- |
| 30 | 1.419 | 8.67 | 19.15 | 13.86 | 42.58 | 0.448 | 8.916 |
| 40 | 1.283 | 11.27 | 22.71 | 16.95 | 51.92 | 0.496 | 12.039 |
| 50 | 1.200 | 13.15 | 25.04 | 18.99 | 58.22 | 0.551 | 14.440 |
| 75 | 1.089 | 15.98 | 28.22 | 21.78 | 67.07 | 0.709 | 18.370 |
| 100 | 1.035 | 17.46 | 29.73 | 23.13 | 71.42 | 0.883 | 20.618 |
| 125 | 1.005 | 18.31 | 30.57 | 23.87 | 73.84 | 1.064 | 21.988 |
| 150 | 0.988 | 18.83 | 31.07 | 24.32 | 75.32 | 1.251 | 22.872 |
| 200 | 0.969 | 19.41 | 31.61 | 24.81 | 76.91 | 1.632 | 23.904 |
| 250 | 0.959 | 19.70 | 31.88 | 25.05 | 77.70 | 2.019 | 24.474 |
| 300 | 0.954 | 19.86 | 32.03 | 25.19 | 78.15 | 2.409 | 24.840 |
| 350 | 0.951 | 19.96 | 32.12 | 25.27 | 78.42 | 2.800 | 25.103 |
| 400 | 0.949 | 20.03 | 32.18 | 25.33 | 78.60 | 3.193 | 25.308 |
| 450 | 0.947 | 20.07 | 32.22 | 25.36 | 78.73 | 3.586 | 25.479 |
| 500 | 0.946 | 20.10 | 32.25 | 25.39 | 78.82 | 3.980 | 25.629 |
| 600 | 0.945 | 20.15 | 32.29 | 25.43 | 78.94 | 4.769 | 25.890 |

Under 30 K the mesh is too coarse for the few modes that count. By 700 K the strain from warming has passed 1.7% in the mean or 3% in one direction, and a theory of first order gives no value.

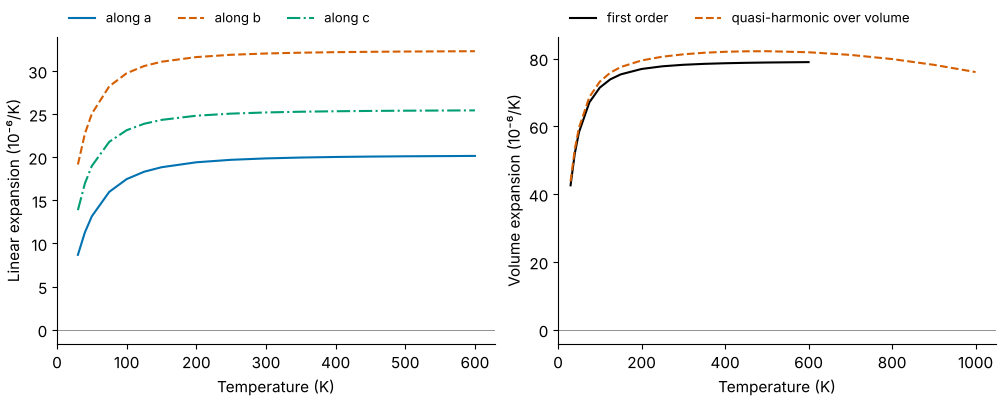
The coefficients of thermal expansion of S19, along the conventional cell's axes to first order (left) and of its volume (right). The first-order curves end before the strain from warming passes 1.7% in the mean or 3% in one direction. The quasi-harmonic curve ends where its least free energy leaves the volumes in the fit, or at 1,000 K.

#### The quasi-harmonic approximation over volume

At each of these volumes the cell's shape and the atoms were relaxed in the static potential, and the phonons were calculated again. Energies are in meV per atom, the static one being measured from the static minimum.

| Change (%) | Volume (Å³/atom) | Static energy | Static pressure (GPa) | Lowest mode (THz) | Mean (THz) | Phonons' free energy at 0 K | 300 K | 600 K | 900 K | In the fit |
| --- | --- | --- | --- | --- | --- | --- | --- | --- | --- | --- |
| −3.5 | 36.996 | 2.10 | 0.529 | 0.12 | 3.081 | 19.11 | −68.80 | −246.74 | −464.90 | yes |
| −2.0 | 37.571 | 0.66 | 0.282 | 0.11 | 3.046 | 18.90 | −70.04 | −249.19 | −468.56 | yes |
| −1.0 | 37.955 | 0.16 | 0.135 | 0.10 | 3.025 | 18.76 | −70.82 | −250.74 | −470.89 | yes |
| 0.0 | 38.338 | 0.00 | 0.000 | 0.10 | 3.005 | 18.64 | −71.54 | −252.15 | −472.99 | yes |
| 1.0 | 38.721 | 0.15 | −0.122 | 0.09 | 2.986 | 18.52 | −72.29 | −253.64 | −475.23 | yes |
| 2.0 | 39.105 | 0.58 | −0.233 | 0.09 | 2.969 | 18.42 | −73.00 | −255.05 | −477.34 | yes |
| 3.5 | 39.680 | 1.68 | −0.377 | 0.08 | 2.945 | 18.27 | −74.02 | −257.07 | −480.36 | yes |
| 5.0 | 40.255 | 3.25 | −0.498 | 0.07 | 2.925 | 18.14 | −74.96 | −258.93 | −483.15 | yes |
| 7.0 | 41.022 | 5.95 | −0.626 | 0.06 | 2.901 | 18.00 | −76.08 | −261.15 | −486.46 | yes |
| 9.5 | 41.980 | 10.07 | −0.742 | 0.05 | 2.877 | 17.85 | −77.37 | −263.71 | −490.30 | yes |

The static energy is fitted by a third-order Birch–Murnaghan curve, which gives the calculated pressures within 0.01 GPa, and the phonons' free energy by a parabola, which misses it at 300 K by at most 0.036 meV per atom. Their sum F is least at the equilibrium volume. There B = V·∂²F/∂V², α = (∂s/∂V)/B with s the entropy, and Cp = Cv + T·V·B·α².

| T (K) | Volume (Å³/atom) | B (GPa) | α volume (10⁻⁶/K) | The same to first order | Cp (J/(K mol of atoms)) |
| --- | --- | --- | --- | --- | --- |
| 0 | 38.4827 | 12.7 | 0.0 | 0.0 | 0.000 |
| 50 | 38.5462 | 12.5 | 59.6 | 58.2 | 14.483 |
| 75 | 38.6085 | 12.4 | 68.6 | 67.1 | 18.407 |
| 100 | 38.6771 | 12.3 | 73.2 | 71.4 | 20.650 |
| 125 | 38.7493 | 12.1 | 75.8 | 73.8 | 22.015 |
| 150 | 38.8241 | 12.0 | 77.5 | 75.3 | 22.894 |
| 200 | 38.9761 | 11.7 | 79.4 | 76.9 | 23.918 |
| 250 | 39.1331 | 11.5 | 80.5 | 77.7 | 24.479 |
| 300 | 39.2913 | 11.3 | 81.2 | 78.1 | 24.834 |
| 350 | 39.4521 | 11.0 | 81.7 | 78.4 | 25.085 |
| 400 | 39.6140 | 10.8 | 82.0 | 78.6 | 25.275 |
| 450 | 39.7760 | 10.6 | 82.1 | 78.7 | 25.428 |
| 500 | 39.9405 | 10.4 | 82.2 | 78.8 | 25.557 |
| 600 | 40.2694 | 10.1 | 81.8 | 78.9 | 25.764 |
| 700 | 40.5984 | 9.8 | 81.1 | none | 25.924 |
| 800 | 40.9273 | 9.5 | 79.8 | none | 26.048 |
| 900 | 41.2513 | 9.3 | 78.1 | none | 26.142 |
| 1000 | 41.5715 | 9.2 | 76.0 | none | 26.208 |

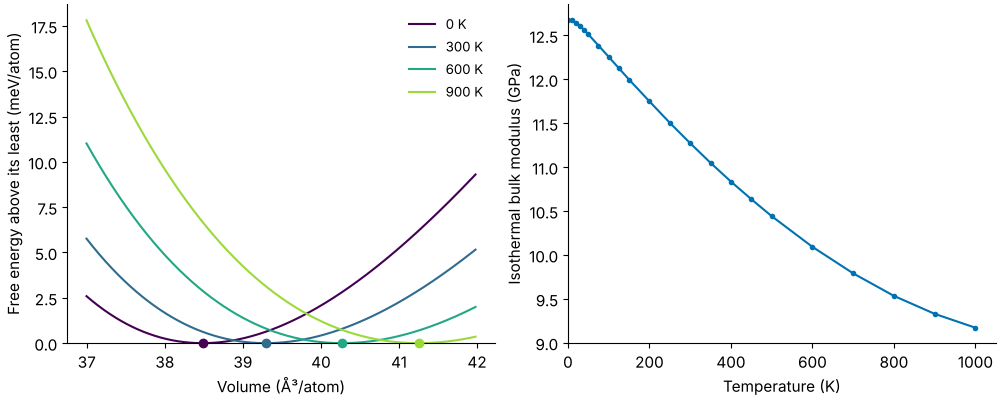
The fitted quasi-harmonic free energy of S19 against volume, each curve measured from its own lowest value, with a dot on each minimum that lies inside the range (left). The bulk modulus is the curvature at the minimum (right).

#### Error bars

The first-order calculation was repeated with a supercell of 440 atoms, a mesh of 8×8×4 and strains of ±1.0%. Its lowest mode is 0.07 THz. At 300 K the two runs give the following.

| Run | α along a (10⁻⁶/K) | along b | along c | α volume | γ = αBV/Cv | Static B (GPa) | Cp (J/(K mol of atoms)) | Entropy (J/(K mol of atoms)) |
| --- | --- | --- | --- | --- | --- | --- | --- | --- |
| Main | 19.86 | 32.03 | 25.19 | 78.15 | 0.95 | 12.85 | 24.84 | 48.62 |
| Repeated | 18.72 | 32.68 | 25.85 | 78.41 | 0.96 | 12.87 | 24.84 | 48.63 |

The fit over volume was repeated without an outer volume.

| Fit | B (GPa) | α volume (10⁻⁶/K) |
| --- | --- | --- |
| All volumes | 11.27 | 81.23 |
| Without the smallest | 11.31 | 81.01 |
| Without the largest | 11.29 | 81.16 |

The potential was tested against r²SCAN+rVV10 in a cell of 22 atoms of S19, at rest and with every atom moved at random by about 0.06 Å along each axis, one way and then the opposite way. The part of the forces that changes sign is harmonic, and the part that keeps its sign is anharmonic.

| Part | DFT's rms force (eV/Å) | The potential's over DFT's, by least squares | Rms miss |
| --- | --- | --- | --- |
| Harmonic | 0.2685 | 1.00 | 4% |
| Anharmonic | 0.0486 | 1.02 | 5% |

Scaling each set of constants to match DFT gives a further row. The expansion goes as the cubic constants over the square of the harmonic ones, γ as their plain ratio, B as the harmonic ones, and the entropy as −1.5R times their logarithm.

| Value | Source | Arithmetic | Change |
| --- | --- | --- | --- |
| Volume expansion, first order (10⁻⁶/K) | supercell, mesh and strain | 78.41 − 78.15 | 0.26 |
| Volume expansion, first order (10⁻⁶/K) | the two theories | 81.23 − 78.15 | 3.08 |
| Volume expansion, first order (10⁻⁶/K) | the potential against DFT | 78.15 × (1.00²/1.02 − 1) | −1.53 |
| Volume expansion, quasi-harmonic over volume (10⁻⁶/K) | the two theories | 78.15 − 81.23 | −3.08 |
| Volume expansion, quasi-harmonic over volume (10⁻⁶/K) | the fit's range | 81.01 − 81.23 | −0.22 |
| Volume expansion, quasi-harmonic over volume (10⁻⁶/K) | the potential against DFT | 81.23 × (1.00²/1.02 − 1) | −1.59 |
| Grüneisen parameter, αBV/Cv | supercell, mesh and strain | 0.96 − 0.95 | 0.01 |
| Grüneisen parameter, αBV/Cv | the two theories | 3.08 × 0.0122, which is BV/Cv in 10⁶ K | 0.04 |
| Grüneisen parameter, αBV/Cv | the potential against DFT | 0.95 × (1.00/1.02 − 1) | −0.02 |
| Cp (J/(K mol of atoms)) | supercell, mesh and strain | 24.84 − 24.84 | 0.00 |
| Cp (J/(K mol of atoms)) | the expansion's bar | 2 × 3.45/78.15 × 0.55, which is Cp − Cv | 0.05 |
| Vibrational entropy (J/(K mol of atoms)) | supercell, mesh and strain | 48.63 − 48.62 | 0.01 |
| Vibrational entropy (J/(K mol of atoms)) | the potential against DFT | 1.5R × ln 1.00 | 0.00 |
| Static bulk modulus (GPa) | supercell, mesh and strain | 12.87 − 12.85 | 0.02 |
| Static bulk modulus (GPa) | the potential against DFT | 12.85 × (1/1.00 − 1) | 0.00 |
| Bulk modulus, quasi-harmonic over volume (GPa) | the fit's range | 11.31 − 11.27 | 0.04 |
| Bulk modulus, quasi-harmonic over volume (GPa) | the potential against DFT | 11.27 × (1/1.00 − 1) | 0.00 |

A value's bar is the root of the sum of the squares of its changes, and at least one in the last place that is printed.

### The polymorph's values

| At 300 K | Value | Error bar | The bar covers |
| --- | --- | --- | --- |
| Volume expansion, first order (10⁻⁶/K) | 78.1 | ±3.4 | supercell, mesh and strain; the two theories; the potential against DFT |
| Volume expansion, quasi-harmonic over volume (10⁻⁶/K) | 81.2 | ±3.5 | the two theories; the fit's range; the potential against DFT |
| Grüneisen parameter, αBV/Cv | 0.95 | ±0.05 | supercell, mesh and strain; the two theories; the potential against DFT |
| Cp (J/(K mol of atoms)) | 24.84 | ±0.05 | supercell, mesh and strain; the expansion's bar |
| Vibrational entropy (J/(K mol of atoms)) | 48.62 | ±0.01 | supercell, mesh and strain; the potential against DFT |
| Static bulk modulus (GPa) | 12.8 | ±0.1 | supercell, mesh and strain; the potential against DFT |
| Bulk modulus, quasi-harmonic over volume (GPa) | 11.3 | ±0.1 | the fit's range; the potential against DFT |
| Cp (J/(g K)) | 0.223 | ±0.001 | supercell, mesh and strain; the expansion's bar |
| Debye temperature of the hot limit, from the mean square frequency (K) | 221 | not calculated | nothing |

The linear expansion of S19 at 300 K, to first order and in 10⁻⁶/K, is:

| Run | Along a | Along b | Along c | Least principal value | Middle | Greatest |
| --- | --- | --- | --- | --- | --- | --- |
| Main | 19.9 | 32.0 | 25.2 | 19.4 | 21.0 | 37.7 |
| Repeated with other settings | 18.7 | 32.7 | 25.8 | 18.7 | 20.7 | 39.0 |

As a test, six supercells were drawn from the harmonic phonons' own distribution of displacements, with zero-point motion. This is the rms force that the harmonic constants miss in them, as a share of the whole, at the first of 100, 300 and 600 K where it passes 40%. The test's supercell is smaller than the phonons', and has harmonic constants of its own. A large share need not shift an element's mean frequency much.

| T (K) | All atoms of S19 | Sc | Sn | I |
| --- | --- | --- | --- | --- |
| 600 | 37% | 35% | 41% | 37% |

No bar covers anharmonicity beyond the quasi-harmonic level or the functional's error. The test against DFT enters only as overall ratios of the forces in a fixed cell, and strains nothing, so the potential's error can be far over these bars, most of all in the bulk modulus. For Sn in S19 41% of the rms force isn't harmonic at 600 K, so that element's motion is rough from there. No separate long-range electric term is added to the phonons, so the splitting of longitudinal from transverse optical modes is missing at Γ and rough near it. Values above room temperature assume that the phase survives.

## Thermal conductivity of the lattice of polymorph S19

The phonons here are calculated in the learned interatomic potential that was used for the structure search.

Phonons carry heat in two ways. Each mode travels as a particle until it is scattered, which gives κ = Σ c·v·v·τ/V from its heat capacity c, group velocity v and lifetime τ. Where branches lie closer together than their widths, heat also passes between them like a wave. That second part, the coherence, comes from the terms of the Green–Kubo formula that join two different branches at one wave vector, each weighted by a Lorentzian of their difference in frequency with the sum of their widths. It is negligible in simple crystals, but its share grows with temperature, and it can dominate in large or soft cells. Both need the modes' widths, and so the cubic part of the energy.

### Polymorph S19

The structure (22 atoms in the primitive cell) is at rest in the potential, and its harmonic constants come from a supercell of 1144 atoms.

#### How anharmonic it is

Six supercells were drawn at each temperature from the harmonic phonons' own distribution of displacements, with zero-point motion and without modes under 0.3 THz. The measure is the rms of the force that the harmonic constants miss, over the rms of the whole force. The test's supercell is smaller than the phonons', and has harmonic constants of its own. Perturbation theory is taken here to be rough where that passes 0.4.

| T (K) | All atoms | Sc | Sn | I |
| --- | --- | --- | --- | --- |
| 100 | 0.166 | 0.155 | 0.171 | 0.172 |
| 300 | 0.252 | 0.266 | 0.256 | 0.245 |
| 600 | 0.369 | 0.350 | 0.406 | 0.372 |

#### Third-order force constants

Each atom of the primitive cell was moved by ±0.03 Å along each axis, together with each atom within 6.92 Å of it, in a supercell of 88 atoms. That took 25,488 supercells. From the force F on a third atom, Φ = −[F(+,+) − F(+,−) − F(−,+) + F(−,−)]/(4h²), where h is the step. The constants were kept for the 11,128 ordered sets of three atoms, the first in the primitive cell, that all lie within that range of one another. They should not depend on the order of the three, and averaging over the orders changed them by 1.42%. They should also sum to zero over any one atom, since moving the whole crystal costs nothing. The cut-off breaks that rule slightly, and restoring it changed them by 1.81%.

#### Widths

A mode decays into two others, or merges with one, at a rate given by the golden rule, and its width is that rate over 2π. The sum runs over a mesh of 288 wave vectors, of which 146 are distinct, with tetrahedra for the conservation of energy. Natural isotopes add a width that doesn't depend on temperature. Widths here are full widths in THz, and a lifetime is τ = 1/(2π × width). These are the optical modes at Γ. The rule fails for a mode that is wider than its frequency, and overstates the isotopes' width in a flat branch. No separate long-range electric term is added to the phonons, so the splitting of longitudinal from transverse optical modes is missing at Γ and rough near it.

| Mode | THz | Width at 100 K | 300 K | 600 K | From isotopes | Lifetime at 300 K (ps) |
| --- | --- | --- | --- | --- | --- | --- |
| 4 | 0.64 | 0.0052 | 0.0163 | 0.0326 | 0.0000 | 9.79 |
| 5 | 0.64 | 0.0080 | 0.0249 | 0.0501 | 0.0000 | 6.38 |
| 6 | 0.78 | 0.0066 | 0.0207 | 0.0415 | 0.0000 | 7.68 |
| 7 | 0.82 | 0.0065 | 0.0205 | 0.0411 | 0.0000 | 7.77 |
| 8 | 1.01 | 0.0078 | 0.0246 | 0.0494 | 0.0001 | 6.46 |
| 9 | 1.21 | 0.0108 | 0.0338 | 0.0679 | 0.0000 | 4.71 |
| 10 | 1.23 | 0.0057 | 0.0180 | 0.0362 | 0.0000 | 8.84 |
| 11 | 1.32 | 0.0089 | 0.0279 | 0.0560 | 0.0000 | 5.71 |
| 12 | 1.35 | 0.0099 | 0.0309 | 0.0621 | 0.0001 | 5.14 |
| 13 | 1.41 | 0.0146 | 0.0454 | 0.0912 | 0.0000 | 3.50 |
| 14 | 1.46 | 0.0106 | 0.0328 | 0.0657 | 0.0000 | 4.85 |
| 15 | 1.58 | 0.0099 | 0.0307 | 0.0616 | 0.0000 | 5.18 |
| 16 | 1.60 | 0.0086 | 0.0277 | 0.0559 | 0.0000 | 5.74 |
| 17 | 1.67 | 0.0105 | 0.0325 | 0.0652 | 0.0000 | 4.89 |
| 18 | 1.72 | 0.0143 | 0.0449 | 0.0903 | 0.0000 | 3.54 |
| 19 | 1.76 | 0.0107 | 0.0334 | 0.0671 | 0.0000 | 4.76 |
| 20 | 1.79 | 0.0125 | 0.0388 | 0.0779 | 0.0001 | 4.09 |
| 21 | 1.80 | 0.0095 | 0.0310 | 0.0627 | 0.0001 | 5.12 |
| 22 | 1.98 | 0.0138 | 0.0430 | 0.0865 | 0.0001 | 3.69 |
| 23 | 2.01 | 0.0121 | 0.0370 | 0.0743 | 0.0001 | 4.29 |
| 24 | 2.03 | 0.0113 | 0.0353 | 0.0708 | 0.0000 | 4.51 |
| 25 | 2.03 | 0.0158 | 0.0507 | 0.1022 | 0.0001 | 3.13 |
| 26 | 2.12 | 0.0129 | 0.0405 | 0.0815 | 0.0001 | 3.92 |
| 27 | 2.15 | 0.0115 | 0.0368 | 0.0742 | 0.0001 | 4.31 |
| 28 | 2.28 | 0.0187 | 0.0575 | 0.1154 | 0.0000 | 2.76 |
| 29 | 2.29 | 0.0119 | 0.0373 | 0.0750 | 0.0000 | 4.27 |
| 30 | 2.30 | 0.0155 | 0.0476 | 0.0954 | 0.0000 | 3.34 |
| 31 | 2.37 | 0.0170 | 0.0520 | 0.1042 | 0.0000 | 3.06 |
| 32 | 2.39 | 0.0184 | 0.0563 | 0.1129 | 0.0002 | 2.82 |
| 33 | 2.53 | 0.0109 | 0.0337 | 0.0677 | 0.0000 | 4.71 |
| 34 | 2.56 | 0.0092 | 0.0282 | 0.0566 | 0.0000 | 5.64 |
| 35 | 2.66 | 0.0174 | 0.0581 | 0.1175 | 0.0000 | 2.74 |
| 36 | 2.68 | 0.0205 | 0.0720 | 0.1465 | 0.0000 | 2.21 |
| 37 | 2.69 | 0.0153 | 0.0501 | 0.1012 | 0.0002 | 3.16 |
| 38 | 2.69 | 0.0139 | 0.0460 | 0.0931 | 0.0002 | 3.44 |
| 39 | 2.77 | 0.0167 | 0.0524 | 0.1054 | 0.0000 | 3.04 |
| 40 | 2.99 | 0.0278 | 0.0885 | 0.1783 | 0.0000 | 1.80 |
| 41 | 3.00 | 0.0170 | 0.0535 | 0.1075 | 0.0000 | 2.98 |
| 42 | 3.01 | 0.0345 | 0.1075 | 0.2161 | 0.0001 | 1.48 |
| 43 | 3.01 | 0.0177 | 0.0573 | 0.1157 | 0.0000 | 2.78 |
| 44 | 3.09 | 0.0233 | 0.0724 | 0.1455 | 0.0000 | 2.20 |
| 45 | 3.15 | 0.0234 | 0.0729 | 0.1465 | 0.0004 | 2.17 |
| 46 | 3.24 | 0.0293 | 0.0935 | 0.1884 | 0.0012 | 1.68 |
| 47 | 3.55 | 0.0313 | 0.1022 | 0.2065 | 0.0005 | 1.55 |
| 48 | 3.56 | 0.0240 | 0.0804 | 0.1628 | 0.0013 | 1.95 |
| 49 | 3.60 | 0.0242 | 0.0830 | 0.1685 | 0.0001 | 1.92 |
| 50 | 3.61 | 0.0290 | 0.1002 | 0.2037 | 0.0004 | 1.58 |
| 51 | 3.66 | 0.0173 | 0.0539 | 0.1083 | 0.0000 | 2.95 |
| 52 | 3.70 | 0.0220 | 0.0726 | 0.1468 | 0.0000 | 2.19 |
| 53 | 3.86 | 0.0205 | 0.0624 | 0.1252 | 0.0057 | 2.34 |
| 54 | 3.94 | 0.0397 | 0.1252 | 0.2521 | 0.0016 | 1.25 |
| 55 | 5.27 | 0.0575 | 0.1795 | 0.3612 | 0.0000 | 0.886 |
| 56 | 5.33 | 0.0580 | 0.1768 | 0.3547 | 0.0000 | 0.900 |
| 57 | 5.81 | 0.0573 | 0.1716 | 0.3436 | 0.0000 | 0.928 |
| 58 | 6.27 | 0.0579 | 0.1568 | 0.3105 | 0.0000 | 1.01 |
| 59 | 6.27 | 0.1931 | 0.5055 | 0.9967 | 0.0000 | 0.315 |
| 60 | 6.29 | 0.0792 | 0.2084 | 0.4113 | 0.0000 | 0.763 |
| 61 | 6.51 | 0.0891 | 0.2340 | 0.4615 | 0.0001 | 0.680 |
| 62 | 6.65 | 0.0525 | 0.1386 | 0.2736 | 0.0000 | 1.15 |
| 63 | 7.04 | 0.0332 | 0.0871 | 0.1718 | 0.0000 | 1.83 |
| 64 | 7.26 | 0.0516 | 0.1342 | 0.2643 | 0.0000 | 1.19 |
| 65 | 7.45 | 0.0341 | 0.0883 | 0.1738 | 0.0000 | 1.80 |
| 66 | 7.64 | 0.0660 | 0.1700 | 0.3343 | 0.0000 | 0.936 |

Over the whole mesh at 300 K, with the branches numbered by frequency and the means weighted by heat capacity:

| Branch | Mean THz | Heat capacity (kJ/(m³ K)) | Mean speed (km/s) | Mean width (THz) | Particle conductivity (mW/(m K)) |
| --- | --- | --- | --- | --- | --- |
| 1 | 0.54 | 16.3 | 0.791 | 0.0143 | 71.4 |
| 2 | 0.60 | 16.3 | 0.744 | 0.0148 | 71.9 |
| 3 | 0.70 | 16.3 | 0.740 | 0.0171 | 71.9 |
| 4 | 0.76 | 16.3 | 0.652 | 0.0190 | 29.8 |
| 5 | 0.84 | 16.3 | 0.575 | 0.0199 | 21.3 |
| 6 | 0.91 | 16.3 | 0.569 | 0.0211 | 20.5 |
| 7 | 1.00 | 16.3 | 0.459 | 0.0237 | 11.4 |
| 8 | 1.07 | 16.3 | 0.515 | 0.0246 | 13.1 |
| 9 | 1.15 | 16.3 | 0.474 | 0.0269 | 9.5 |
| 10 | 1.25 | 16.3 | 0.309 | 0.0263 | 4.1 |
| 11 | 1.31 | 16.3 | 0.298 | 0.0299 | 4.2 |
| 12 | 1.35 | 16.3 | 0.263 | 0.0313 | 2.8 |
| 13 | 1.39 | 16.3 | 0.302 | 0.0332 | 3.8 |
| 14 | 1.43 | 16.3 | 0.390 | 0.0337 | 5.5 |
| 15 | 1.53 | 16.3 | 0.322 | 0.0290 | 4.3 |
| 16 | 1.58 | 16.3 | 0.305 | 0.0315 | 3.4 |
| 17 | 1.63 | 16.3 | 0.327 | 0.0331 | 3.7 |
| 18 | 1.67 | 16.3 | 0.323 | 0.0337 | 3.9 |
| 19 | 1.71 | 16.3 | 0.331 | 0.0346 | 3.4 |
| 20 | 1.75 | 16.3 | 0.337 | 0.0342 | 3.5 |
| 21 | 1.81 | 16.3 | 0.456 | 0.0367 | 5.9 |
| 22 | 1.88 | 16.2 | 0.371 | 0.0411 | 3.8 |
| 23 | 1.92 | 16.2 | 0.348 | 0.0392 | 3.3 |
| 24 | 1.97 | 16.2 | 0.370 | 0.0380 | 4.2 |
| 25 | 2.05 | 16.2 | 0.309 | 0.0394 | 2.8 |
| 26 | 2.10 | 16.2 | 0.283 | 0.0426 | 2.1 |
| 27 | 2.15 | 16.2 | 0.311 | 0.0447 | 2.3 |
| 28 | 2.19 | 16.2 | 0.295 | 0.0487 | 1.9 |
| 29 | 2.25 | 16.2 | 0.269 | 0.0454 | 1.7 |
| 30 | 2.30 | 16.2 | 0.269 | 0.0486 | 1.6 |
| 31 | 2.36 | 16.2 | 0.240 | 0.0460 | 1.2 |
| 32 | 2.42 | 16.2 | 0.220 | 0.0483 | 1.1 |
| 33 | 2.48 | 16.2 | 0.220 | 0.0373 | 1.4 |
| 34 | 2.52 | 16.1 | 0.176 | 0.0390 | 1.1 |
| 35 | 2.61 | 16.1 | 0.130 | 0.0613 | 0.3 |
| 36 | 2.66 | 16.1 | 0.189 | 0.0676 | 0.5 |
| 37 | 2.74 | 16.1 | 0.135 | 0.0462 | 0.4 |
| 38 | 2.77 | 16.1 | 0.163 | 0.0568 | 0.5 |
| 39 | 2.85 | 16.1 | 0.200 | 0.0536 | 0.8 |
| 40 | 2.94 | 16.1 | 0.123 | 0.0650 | 0.2 |
| 41 | 2.98 | 16.1 | 0.128 | 0.0725 | 0.2 |
| 42 | 3.02 | 16.1 | 0.115 | 0.0777 | 0.2 |
| 43 | 3.08 | 16.0 | 0.183 | 0.0632 | 0.5 |
| 44 | 3.14 | 16.0 | 0.175 | 0.0701 | 0.5 |
| 45 | 3.25 | 16.0 | 0.312 | 0.0807 | 1.6 |
| 46 | 3.30 | 16.0 | 0.371 | 0.0859 | 2.6 |
| 47 | 3.52 | 15.9 | 0.282 | 0.0861 | 1.0 |
| 48 | 3.57 | 15.9 | 0.133 | 0.0691 | 0.3 |
| 49 | 3.61 | 15.9 | 0.150 | 0.0731 | 0.4 |
| 50 | 3.65 | 15.9 | 0.113 | 0.0783 | 0.3 |
| 51 | 3.68 | 15.9 | 0.155 | 0.0892 | 0.5 |
| 52 | 3.74 | 15.9 | 0.246 | 0.0964 | 1.0 |
| 53 | 3.88 | 15.9 | 0.162 | 0.0974 | 0.3 |
| 54 | 4.00 | 15.8 | 0.373 | 0.1158 | 1.3 |
| 55 | 5.33 | 15.4 | 0.270 | 0.1618 | 0.5 |
| 56 | 5.38 | 15.4 | 0.293 | 0.1531 | 0.7 |
| 57 | 5.94 | 15.2 | 0.707 | 0.1675 | 3.5 |
| 58 | 6.11 | 15.1 | 0.480 | 0.1914 | 1.2 |
| 59 | 6.42 | 15.0 | 0.507 | 0.2194 | 1.3 |
| 60 | 6.50 | 15.0 | 0.560 | 0.2230 | 1.7 |
| 61 | 6.64 | 14.9 | 0.669 | 0.1721 | 2.9 |
| 62 | 6.82 | 14.8 | 0.831 | 0.1354 | 5.6 |
| 63 | 7.14 | 14.7 | 0.578 | 0.1132 | 3.4 |
| 64 | 7.33 | 14.6 | 0.496 | 0.1081 | 2.5 |
| 65 | 7.47 | 14.6 | 0.370 | 0.1149 | 1.2 |
| 66 | 7.70 | 14.4 | 0.836 | 0.1608 | 4.6 |

The heat capacity comes to 1.05 MJ/(m³ K), and the last column to 0.441 W/(m K). The mean mode moves at 0.36 km/s and has a width of 0.068 THz, against a mean spacing between branches of 8.01/66 = 0.12 THz. Weighted by the particle conductivity, the median speed is 1.04 km/s, the median lifetime 9.6 ps and the median mean free path 9.5 nm.

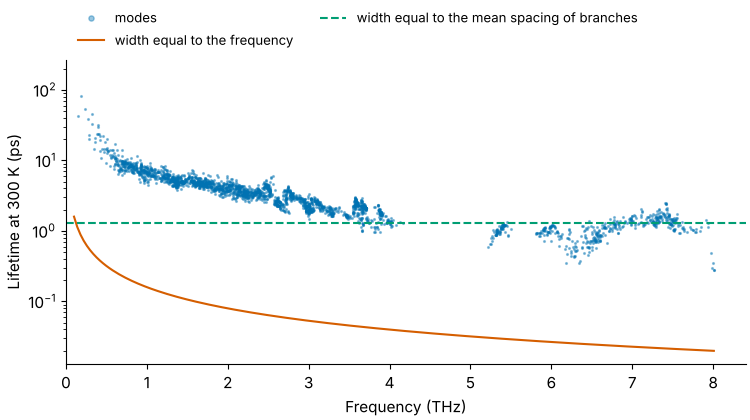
The lifetimes at 300 K of 2,500 modes of S19, picked at random from the mesh's distinct wave vectors. Modes below the dashed line overlap their neighbours, as do some above it where branches crowd. Below the solid line a mode would hardly oscillate, and none of those drawn lies there.

#### The conductivity

Conductivities are in W/(m K). x, y and z are the Cartesian axes in which the conventional cell's unit vectors are a = (1.000, 0.000, 0.000), b = (0.003, 1.000, 0.000), c = (0.002, 0.068, 0.998).

| T (K) | xx | yy | zz | yz | xz | xy | Mean as particles | Mean between branches | Mean in total | Width ÷ frequency, capped at 100%, mean by heat capacity |
| --- | --- | --- | --- | --- | --- | --- | --- | --- | --- | --- |
| 50 | 3.824 | 1.954 | 2.295 | 0.714 | 0.009 | 0.005 | 2.665 | 0.026 | 2.691 | 0.3% |
| 100 | 1.934 | 0.967 | 1.159 | 0.369 | 0.002 | 0.006 | 1.298 | 0.056 | 1.354 | 0.7% |
| 150 | 1.351 | 0.672 | 0.817 | 0.262 | 0.002 | 0.006 | 0.871 | 0.075 | 0.947 | 1.1% |
| 200 | 1.061 | 0.527 | 0.649 | 0.210 | 0.002 | 0.005 | 0.657 | 0.089 | 0.746 | 1.5% |
| 300 | 0.770 | 0.385 | 0.485 | 0.160 | 0.001 | 0.004 | 0.441 | 0.106 | 0.547 | 2.2% |
| 400 | 0.626 | 0.315 | 0.406 | 0.136 | 0.001 | 0.003 | 0.331 | 0.118 | 0.449 | 3.0% |
| 500 | 0.541 | 0.274 | 0.361 | 0.123 | 0.001 | 0.002 | 0.265 | 0.127 | 0.392 | 3.7% |
| 600 | 0.485 | 0.248 | 0.331 | 0.114 | 0.001 | 0.002 | 0.221 | 0.133 | 0.355 | 4.5% |
| 750 | 0.430 | 0.223 | 0.303 | 0.105 | 0.001 | 0.001 | 0.177 | 0.141 | 0.319 | 5.6% |
| 900 | 0.393 | 0.207 | 0.285 | 0.099 | 0.001 | 0.001 | 0.148 | 0.148 | 0.295 | 6.8% |

At 300 K the principal values are 0.267, 0.603 and 0.770, and the terms between branches give 19% of the mean. From 300 to 600 K the mean goes as T to the power −0.62, where particles with a classical heat capacity would give −1. The value at 50 K hangs on few modes, and is the least sure.

With the heat capacity C, the mean conductivity gives the diffusivity κ/C, which sets how fast a change of temperature spreads, and the effusivity √(κC), which sets how much heat a surface takes up.

| T (K) | κ (W/(m K)) | C (MJ/(m³ K)) | Diffusivity (mm²/s) | Effusivity (W √s/(m² K)) |
| --- | --- | --- | --- | --- |
| 100 | 1.35 | 0.886 | 1.53 | 1100 |
| 300 | 0.547 | 1.05 | 0.520 | 760 |
| 600 | 0.355 | 1.07 | 0.331 | 620 |

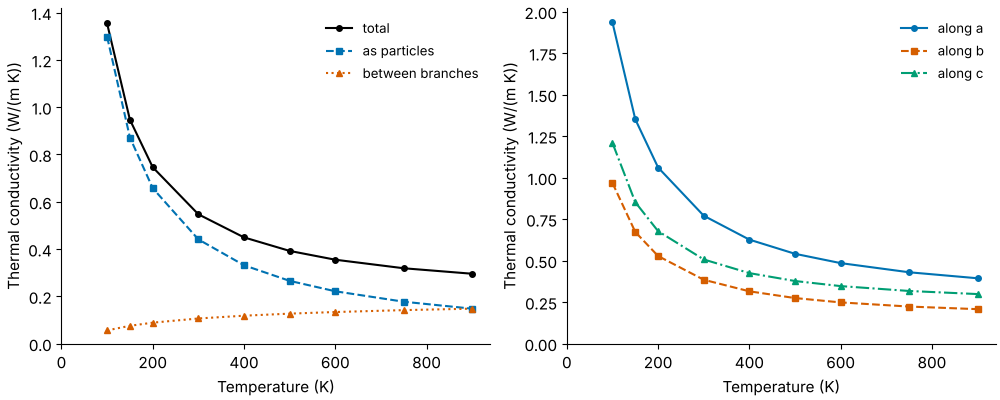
The lattice's thermal conductivity of S19, from the first run (on a mesh, with Lorentzian lines), as the mean over directions with its two parts (left), and in total along the conventional cell's axes (right).

#### Which phonons carry it

| Frequency (THz) | Particle conductivity at 300 K (mW/(m K)) |
| --- | --- |
| 0.00 to 0.40 | 88.4 |
| 0.40 to 0.80 | 162.1 |
| 0.80 to 1.20 | 69.8 |
| 1.20 to 1.60 | 28.5 |
| 1.60 to 2.00 | 31.9 |
| 2.00 to 2.40 | 14.0 |
| 2.40 to 2.80 | 5.3 |
| 2.80 to 3.21 | 2.8 |
| 3.21 to 3.61 | 5.3 |
| 3.61 to 4.01 | 2.8 |
| 4.01 to 4.41 | 0.6 |
| 4.41 to 4.81 | 0.0 |
| 4.81 to 5.21 | 0.0 |
| 5.21 to 5.61 | 1.1 |
| 5.61 to 6.01 | 2.5 |
| 6.01 to 6.41 | 3.3 |
| 6.41 to 6.81 | 7.1 |
| 6.81 to 7.21 | 6.1 |
| 7.21 to 7.61 | 5.1 |
| 7.61 to 8.01 | 3.7 |

| Mean free path up to (nm) | Share of the particle conductivity |
| --- | --- |
| 0.48 | 1.4% |
| 0.96 | 5.9% |
| 1.9 | 15.4% |
| 3.9 | 28.8% |
| 7.7 | 44.1% |
| 15 | 63.2% |
| 31 | 76.7% |
| 62 | 90.1% |
| 124 | 97.3% |

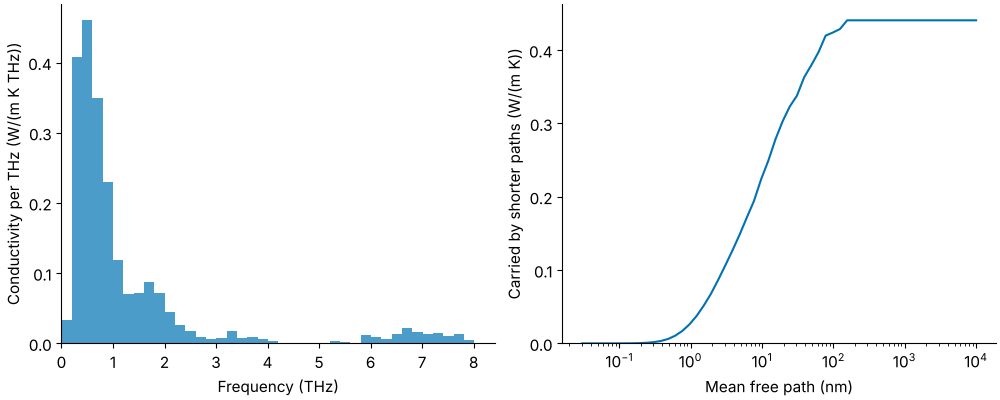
Which phonons of S19 carry the particle part of the conductivity at 300 K, by frequency (left) and accumulated over mean free path (right). Half of it comes from under 0.7 THz, and half from paths shorter than 9.5 nm.

Walls a distance L apart add a rate of about v/L to each mode. This is the mean conductivity with them, taking the terms between branches as unchanged, beside that of an isotopically pure crystal.

| T (K) | Large crystal | L = 10 nm | L = 30 nm | L = 100 nm | L = 1,000 nm | No isotopes |
| --- | --- | --- | --- | --- | --- | --- |
| 100 | 1.35 | 0.442 | 0.686 | 0.960 | 1.28 | 1.36 |
| 300 | 0.547 | 0.332 | 0.415 | 0.484 | 0.538 | 0.547 |
| 600 | 0.355 | 0.274 | 0.311 | 0.336 | 0.352 | 0.355 |

#### Convergence

At 300 K, as means over directions in W/(m K):

| Run | Wave vectors | Range of the constants (Å) | As particles | Between branches | Total |
| --- | --- | --- | --- | --- | --- |
| Main | 288 | 6.92 | 0.441 | 0.106 | 0.547 |
| Coarser mesh | 108 | 6.92 | 0.420 | 0.111 | 0.531 |
| Coarser mesh and shorter range | 108 | 5.67 | 0.478 | 0.109 | 0.587 |

The bar below also uses the test against r²SCAN+rVV10 that was made for the thermal expansion, in which the potential's harmonic forces were 1.00 times DFT's, and its anharmonic ones 1.02 times.

The runs' differences give an error bar on the mean at 300 K. Where the finer mesh gives more, what a mesh misses is taken to go as its spacing. The particle part goes as the harmonic constants to the power 3.5, over the square of the cubic ones, and the coherence roughly as the root of the harmonic ones. Scaling each set to match DFT's forces gives the last two rows.

| Source | Arithmetic | Change (W/(m K)) |
| --- | --- | --- |
| Mesh, carried on to an endless one | (0.547 − 0.531)/(∛(288/108) − 1) | 0.041 |
| Range of the constants | 0.587 − 0.531 | 0.056 |
| The potential against DFT, in the particle part | 0.441 × (1.02²/1.00^3.5 − 1) | 0.018 |
| The potential against DFT, in the coherence | 0.106 × (1/√1.00 − 1) | 0.000 |

The root of the sum of their squares is 0.072 W/(m K).

A finite mesh misses the longest sound waves, and relaxation times treat collisions that keep the crystal momentum as if they resisted the flow. Both tend to make the value too low, and leaving out four-phonon scattering and defects makes it too high.

### The polymorph's values

At 300 K the mean is 0.55 ± 0.07 W/(m K). That bar is the mean's alone, and covers the mesh and the range of the third-order constants, and the potential's difference from DFT. It doesn't cover the harmonic supercell's size, four-phonon scattering, the shift of frequencies with temperature or defects, which may matter more.

At 300 K S19 conducts 0.770, 0.385 and 0.507 W/(m K) along its conventional axes a, b and c. Half of its particle part comes from mean free paths under 9.5 nm, and grains of 30 nm would bring the mean down to 0.415 W/(m K).

For Sn in S19 41% of the rms force isn't harmonic at 600 K, so that element's motion is rough from there. No separate long-range electric term is added to the phonons, so the splitting of longitudinal from transverse optical modes is missing at Γ and rough near it. The values are for a perfect crystal, and assume that the phase survives at each temperature.



Further known sources of error: the mesh of k-points or wave vectors.

## Inelastic neutron scattering of polymorph S19

The phonons here are calculated in the learned interatomic potential that was used for the structure search.

A neutron that creates a phonon loses that phonon's energy, so the scattering at each momentum transfer Q maps the spectrum. For one mode of angular frequency ω and eigenvector e, the strength is |Σ b·exp(−Q·U·Q/2)·(Q·e)/√m|²·(n + 1)·ħ/(2ω). Σ runs over the primitive cell's N atoms, b is the natural element's coherent scattering length in pymatgen's table, U the atom's mean square displacement, m its mass and n the mode's occupation. The dynamical matrix is taken at Q with the atoms' positions in its phases, so e already holds the phase factor through which the atoms interfere. S(Q, E) is the sum of the strengths in an energy bin, averaged over the directions of Q, and divided by N and by the bin's width. Modes under 0.1 THz are left out.

### Polymorph S19

The phonons are the learned potential's, from a supercell of 1144 atoms. In each of 40 shells of Q, 0.25 1/Å thick, 100 vectors were drawn at random. The table gives S(Q, E) in thousandths of fm² per meV and atom, averaged over ranges of Q in 1/Å. Empty rows are skipped. Below the optical modes the scattering comes from few of the vectors, and is the least sure. Warming fills the low modes, but its thermal factor also weakens every one-phonon line, so the warm spectrum can lie under the cold one at high energies.

| Energy (meV) | 20 K, Q 0 to 2 | 20 K, Q 2 to 4 | 20 K, Q 4 to 6 | 20 K, Q 6 to 8 | 20 K, Q 8 to 10 | 300 K, Q 2 to 10 |
| --- | --- | --- | --- | --- | --- | --- |
| 0.0 to 0.9 | 1.4 | 72.5 | 14.5 | 117.6 | 249.3 | 558.7 |
| 0.9 to 1.7 | 9.7 | 80.0 | 236.7 | 301.5 | 598.7 | 1204.1 |
| 1.7 to 2.6 | 14.0 | 101.6 | 338.3 | 473.8 | 709.8 | 1368.9 |
| 2.6 to 3.4 | 20.1 | 146.0 | 382.6 | 703.2 | 1047.6 | 1501.4 |
| 3.4 to 4.3 | 11.5 | 106.5 | 236.8 | 494.4 | 703.2 | 869.0 |
| 4.3 to 5.2 | 6.3 | 68.4 | 168.3 | 321.7 | 473.9 | 509.2 |
| 5.2 to 6.0 | 8.8 | 83.9 | 227.9 | 400.8 | 607.7 | 563.5 |
| 6.0 to 6.9 | 6.1 | 68.7 | 180.6 | 347.1 | 539.4 | 441.6 |
| 6.9 to 7.8 | 6.8 | 75.9 | 192.6 | 328.4 | 518.7 | 404.0 |
| 7.8 to 8.6 | 5.3 | 56.7 | 147.8 | 279.7 | 404.8 | 289.2 |
| 8.6 to 9.5 | 5.2 | 60.2 | 158.0 | 289.5 | 423.4 | 291.6 |
| 9.5 to 10.3 | 3.8 | 51.0 | 133.3 | 249.4 | 348.4 | 235.2 |
| 10.3 to 11.2 | 3.4 | 34.8 | 90.7 | 153.4 | 238.0 | 142.8 |
| 11.2 to 12.1 | 3.2 | 21.0 | 53.6 | 99.7 | 155.4 | 80.7 |
| 12.1 to 12.9 | 4.0 | 27.1 | 70.9 | 122.9 | 194.1 | 97.0 |
| 12.9 to 13.8 | 3.1 | 18.0 | 48.9 | 86.4 | 123.5 | 60.5 |
| 13.8 to 14.6 | 1.4 | 7.3 | 19.7 | 34.7 | 55.2 | 23.6 |
| 14.6 to 15.5 | 5.0 | 27.9 | 80.7 | 139.9 | 202.3 | 91.8 |
| 15.5 to 16.4 | 2.4 | 10.7 | 27.8 | 55.3 | 91.4 | 33.7 |
| 16.4 to 17.2 | 1.2 | 6.5 | 16.5 | 27.2 | 48.8 | 18.2 |
| 17.2 to 18.1 | 0.0 | 0.1 | 0.3 | 0.0 | 1.0 | 0.2 |
| 21.5 to 22.4 | 11.8 | 66.6 | 173.4 | 320.9 | 503.9 | 194.7 |
| 22.4 to 23.3 | 2.0 | 11.1 | 28.4 | 56.4 | 81.1 | 32.4 |
| 23.3 to 24.1 | 0.4 | 3.7 | 3.7 | 10.3 | 6.1 | 4.9 |
| 24.1 to 25.0 | 6.9 | 45.8 | 108.2 | 214.6 | 284.8 | 112.1 |
| 25.0 to 25.8 | 4.7 | 25.0 | 59.6 | 124.5 | 184.9 | 65.2 |
| 25.8 to 26.7 | 5.7 | 35.9 | 97.7 | 145.6 | 232.4 | 85.3 |
| 26.7 to 27.6 | 10.2 | 59.5 | 163.6 | 296.5 | 451.7 | 153.2 |
| 27.6 to 28.4 | 5.8 | 37.6 | 91.9 | 167.2 | 253.6 | 87.5 |
| 28.4 to 29.3 | 2.9 | 20.4 | 43.6 | 89.1 | 144.2 | 46.6 |
| 29.3 to 30.1 | 4.6 | 31.5 | 82.9 | 131.0 | 193.5 | 70.1 |
| 30.1 to 31.0 | 8.1 | 50.2 | 133.3 | 237.8 | 362.9 | 120.4 |
| 31.0 to 31.9 | 3.4 | 19.2 | 57.4 | 107.6 | 138.9 | 49.8 |
| 31.9 to 32.7 | 1.6 | 11.6 | 27.5 | 40.6 | 65.5 | 21.1 |
| 32.7 to 33.6 | 0.7 | 4.4 | 12.3 | 28.9 | 30.1 | 10.8 |

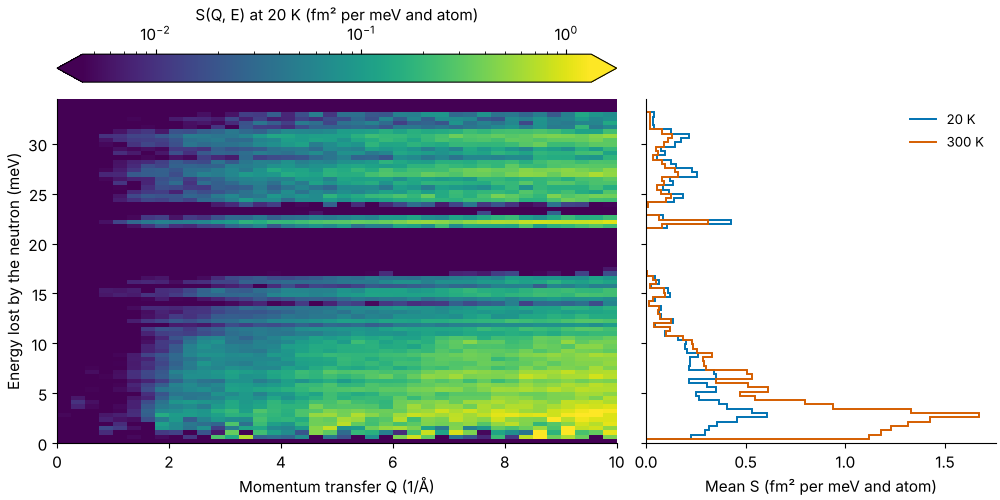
The coherent one-phonon scattering by a powder of S19 at 20 K (left, on a logarithmic scale), and its mean over Q from 2 to 10 1/Å at two temperatures (right). The speckle comes from sampling 100 vectors in each shell of Q.

These are the peaks of the mean spectrum at 20 K. A peak is a bin, 0.43 meV wide, that stands over three combined standard errors above the dip between it and any higher one. The search starts after the first bin that lies wholly above 0.1 THz, and at most the ten highest are listed.

| Energy (meV) | THz | S (fm² per meV and atom) | Standard error of S over ten batches of directions |
| --- | --- | --- | --- |
| 2.8 | 0.68 | 0.6071 | ±0.0333 |
| 5.4 | 1.30 | 0.3532 | ±0.0091 |
| 6.7 | 1.61 | 0.3533 | ±0.0088 |
| 8.8 | 2.13 | 0.2625 | ±0.0050 |
| 11.4 | 2.76 | 0.1223 | ±0.0030 |
| 12.3 | 2.97 | 0.1331 | ±0.0032 |
| 22.2 | 5.36 | 0.4276 | ±0.0125 |
| 24.8 | 5.99 | 0.1848 | ±0.0091 |
| 26.9 | 6.51 | 0.2540 | ±0.0041 |
| 30.8 | 7.44 | 0.2152 | ±0.0085 |

### Limits

As a test, six supercells were drawn from the harmonic phonons' own distribution of displacements, with zero-point motion. This is the rms force that the harmonic constants miss in them, as a share of the whole, at the first of 100, 300 and 600 K where it passes 40%. The test's supercell is smaller than the phonons', and has harmonic constants of its own. A large share need not shift an element's mean frequency much.

| T (K) | All atoms of S19 | Sc | Sn | I |
| --- | --- | --- | --- | --- |
| 600 | 37% | 35% | 41% | 37% |

The bars cover the sampling alone. Incoherent scattering, absorption, scattering by several phonons and the modes' widths are left out, as is which Q and E an instrument can reach. For Sn in S19 41% of the rms force isn't harmonic at 600 K, so that element's motion is rough from there. No separate long-range electric term is added to the phonons, so the splitting of longitudinal from transverse optical modes is missing at Γ and rough near it.

## Powder patterns and thermal motion of polymorph S19

DFT here is VASP in r²SCAN+rVV10.

The phonons here are calculated in the learned interatomic potential that was used for the structure search.

A powder pattern is how a laboratory would recognise the phase. The lines' places follow from the cell by Bragg's law, λ = 2d sin θ, and their strengths from the structure factor F = Σ f·exp(−2π² g·U·g)·exp(2πi g·r), summed over the atoms. Here g is the reciprocal vector of length 1/d, r an atom's place, U its tensor of mean square displacements, and f its scattering strength. For X-rays f starts at the atomic number and falls with sin θ/λ, and for neutrons it's a fixed length, which doesn't grow with the atomic number. Both come from standard tables for neutral, natural atoms. The wavelength is set to λ = 1.5406 Å (copper Kα₁) throughout.

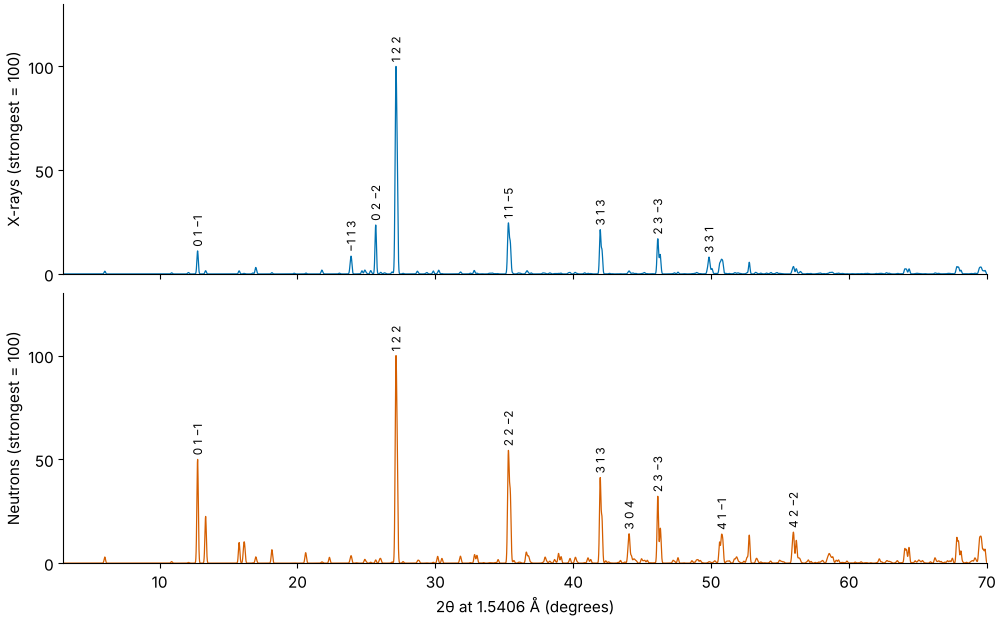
The calculated powder pattern of S19, for X-rays (top) and neutrons (bottom). Lines are given a full width of 0.12°, and some strong peaks are labelled, in the conventional cell of S19, by the reflection that adds the most at their top.

### Polymorph S19

DFT's static cell, in P-1, has a = 7.392, b = 8.067 and c = 14.567 Å, with α = 86.3°, β = 89.9° and γ = 89.7°. The thermal strain comes from the learned potential's phonons in twelve strained cells. To first order it is the elastic compliance times Σ E·γ/V, where E is a mode's energy with its zero-point part, γ its Grüneisen tensor and V the volume. At 300 K that gives 0.62%, 0.98% and 0.78% along a, b and c. The cell then has a = 7.438, b = 8.146 and c = 14.680 Å, with α = 86.5°, β = 89.9° and γ = 89.7°, which is 2.4% larger in volume. The fractional coordinates are left as DFT's.

#### Thermal motion

An atom of mass m has U = Σ E·e·e*/(m·ω²), averaged over the mesh's wave vectors and summed over the branches, where E is a mode's energy with its zero-point part and e the atom's part of its eigenvector. These come from the learned potential's harmonic phonons, on a mesh of 12×10×6. A finite mesh misses a little of the longest waves' motion. At 300 K the distinct sites have the following, in Å², with B = 8π²U for the mean.

| Element and Wyckoff letter | x | y | z | Least U | Middle | Greatest | Mean U | B |
| --- | --- | --- | --- | --- | --- | --- | --- | --- |
| Sc i | 0.2509 | 0.9410 | 0.4404 | 0.0175 | 0.0178 | 0.0221 | 0.0191 | 1.51 |
| Sc i | 0.2482 | 0.6974 | 0.1983 | 0.0179 | 0.0194 | 0.0224 | 0.0199 | 1.57 |
| Sn i | 0.7509 | 0.5799 | 0.0725 | 0.0215 | 0.0221 | 0.0374 | 0.0270 | 2.13 |
| I i | 0.0931 | 0.3871 | 0.1471 | 0.0191 | 0.0270 | 0.0286 | 0.0249 | 1.97 |
| I i | 0.4303 | 0.4894 | 0.7456 | 0.0199 | 0.0247 | 0.0396 | 0.0281 | 2.22 |
| I i | 0.3924 | 0.7713 | 0.0146 | 0.0202 | 0.0282 | 0.0288 | 0.0257 | 2.03 |
| I i | 0.1010 | 0.6357 | 0.3806 | 0.0184 | 0.0192 | 0.0341 | 0.0239 | 1.89 |
| I i | 0.9300 | 0.8839 | 0.1385 | 0.0196 | 0.0252 | 0.0424 | 0.0290 | 2.29 |
| I i | 0.9272 | 0.1271 | 0.3849 | 0.0176 | 0.0192 | 0.0329 | 0.0232 | 1.84 |
| I i | 0.4261 | 0.2375 | 0.4958 | 0.0183 | 0.0190 | 0.0324 | 0.0232 | 1.83 |
| I i | 0.5959 | 0.0008 | 0.7417 | 0.0183 | 0.0193 | 0.0310 | 0.0229 | 1.80 |

| T (K) | Mean U of Sc | Mean U of Sn | Mean U of I |
| --- | --- | --- | --- |
| 0 | 0.0027 | 0.0024 | 0.0023 |
| 100 | 0.0072 | 0.0093 | 0.0087 |
| 200 | 0.0132 | 0.0181 | 0.0168 |
| 300 | 0.0195 | 0.0270 | 0.0251 |
| 400 | 0.0258 | 0.0359 | 0.0334 |
| 600 | 0.0386 | 0.0538 | 0.0501 |
| 900 | 0.0577 | 0.0807 | 0.0751 |

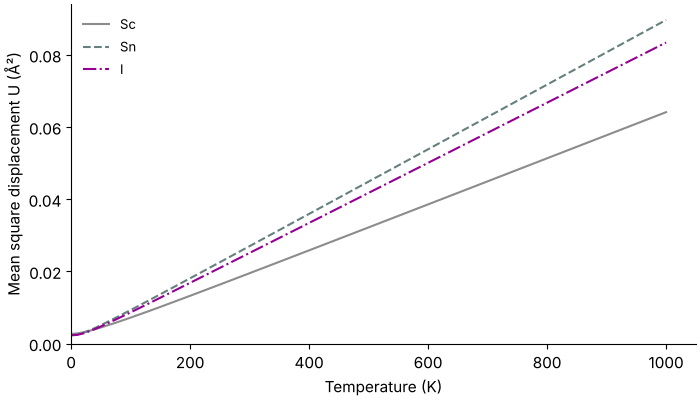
The harmonic mean square displacement along one direction in S19, averaged over directions and over each element's atoms. What remains at 0 K is zero-point motion.

#### The strongest X-ray line, worked through

For 2 −1 1, d = 3.2728 Å, so 2θ = 27.23° and sin θ/λ = 0.1528 per Å. Each element's sum is over its atoms in the calculated cell of 22, and holds their phases and thermal factors.

| Element | f (electrons) | Sum, real part | Imaginary part |
| --- | --- | --- | --- |
| Sc | 16.56 | −3.463 | −1.700 |
| Sn | 43.13 | −1.711 | −0.842 |
| I | 45.51 | −11.664 | −5.724 |

Adding f times each sum gives |F| = 737.4 electrons. The line's strength is |F|² times the number of equivalent reflections, 2, times the Lorentz and polarisation factor (1 + cos²2θ)/(sin²θ·cos θ) = 33.3. Neutrons have the same form without the factor 1 + cos²2θ.

#### Lines

From 2θ = 3.1° to 70°, 242 distinct reflections reach 1% of the strongest for X-rays or for neutrons. These are the 150 strongest. Reflections that overlap are listed apart.

| h k l | d (Å) | 2θ (°) | Equivalents | X-ray F (electrons) | X-ray strength (strongest = 100) | Neutron F (fm) | Neutron strength (strongest = 100) |
| --- | --- | --- | --- | --- | --- | --- | --- |
| 0 0 1 | 14.6528 | 6.03 | 2 | 30.1 | 3.6 | 7.2 | 5.9 |
| 0 1 −1 | 6.9333 | 12.76 | 2 | 186.5 | 30.6 | 62.6 | 100.0 |
| 1 0 1 | 6.6349 | 13.33 | 2 | 50.0 | 2.0 | 30.7 | 22.1 |
| 1 0 −1 | 6.6293 | 13.35 | 2 | 53.8 | 2.3 | 31.5 | 23.2 |
| 0 1 2 | 5.6148 | 15.77 | 2 | 84.8 | 4.1 | 34.4 | 19.9 |
| 1 1 0 | 5.4997 | 16.10 | 2 | 31.9 | 0.6 | 28.6 | 13.2 |
| 1 −1 0 | 5.4761 | 16.17 | 2 | 24.9 | 0.3 | 28.3 | 12.8 |
| 1 1 1 | 5.2213 | 16.97 | 2 | 75.4 | 2.8 | 11.2 | 1.8 |
| 1 0 −2 | 5.2166 | 16.98 | 2 | 87.4 | 3.7 | 13.1 | 2.5 |
| 0 0 3 | 4.8843 | 18.15 | 2 | 62.9 | 1.7 | 31.9 | 13.0 |
| 1 1 −2 | 4.3126 | 20.58 | 2 | 13.6 | 0.1 | 24.4 | 5.9 |
| 1 −1 2 | 4.3043 | 20.62 | 2 | 28.4 | 0.3 | 22.4 | 5.0 |
| 1 0 −3 | 4.0807 | 21.76 | 2 | 115.1 | 3.9 | 8.3 | 0.6 |
| 0 2 1 | 3.9801 | 22.32 | 2 | 1.6 | 0.0 | 25.6 | 5.6 |
| 1 1 3 | 3.7303 | 23.83 | 2 | 197.8 | 9.5 | 19.6 | 2.9 |
| −1 1 3 | 3.7199 | 23.90 | 2 | 211.9 | 10.9 | 17.9 | 2.4 |
| 2 0 0 | 3.7188 | 23.91 | 2 | 186.4 | 8.4 | 21.7 | 3.5 |
| 2 0 1 | 3.6054 | 24.67 | 2 | 95.8 | 2.1 | 1.0 | 0.0 |
| 2 0 −1 | 3.6036 | 24.69 | 2 | 97.2 | 2.1 | 0.5 | 0.0 |
| 1 2 1 | 3.5159 | 25.31 | 2 | 142.2 | 4.3 | 11.4 | 0.9 |
| 0 2 −2 | 3.4667 | 25.68 | 2 | 558.8 | 65.0 | 21.7 | 3.1 |
| 1 2 −1 | 3.4297 | 25.96 | 2 | 31.3 | 0.2 | 21.1 | 2.8 |
| 1 −2 1 | 3.4190 | 26.04 | 2 | 52.9 | 0.6 | 19.0 | 2.3 |
| 1 0 4 | 3.2876 | 27.10 | 2 | 438.2 | 35.7 | 9.2 | 0.5 |
| 1 0 −4 | 3.2849 | 27.12 | 2 | 701.2 | 91.1 | 122.8 | 88.4 |
| 1 2 2 | 3.2824 | 27.14 | 2 | 711.9 | 93.8 | 124.1 | 90.2 |
| 2 1 −1 | 3.2815 | 27.15 | 2 | 463.8 | 39.8 | 11.4 | 0.8 |
| 2 −1 1 | 3.2728 | 27.23 | 2 | 737.4 | 100.0 | 127.9 | 95.2 |
| −1 2 2 | 3.2710 | 27.24 | 2 | 433.4 | 34.5 | 8.8 | 0.5 |
| 0 1 −4 | 3.2665 | 27.28 | 2 | 27.9 | 0.1 | 21.2 | 2.6 |
| 1 1 4 | 3.1094 | 28.69 | 2 | 134.8 | 3.0 | 0.2 | 0.0 |
| −2 1 2 | 3.0950 | 28.82 | 2 | 39.7 | 0.3 | 19.7 | 2.0 |
| 1 −1 4 | 2.9899 | 29.86 | 2 | 118.1 | 2.1 | 9.4 | 0.4 |
| 1 2 3 | 2.9612 | 30.16 | 2 | 60.8 | 0.5 | 23.2 | 2.6 |
| 2 0 3 | 2.9603 | 30.17 | 2 | 19.3 | 0.1 | 22.8 | 2.5 |
| −1 2 3 | 2.9523 | 30.25 | 2 | 178.2 | 4.7 | 4.9 | 0.1 |
| 0 0 5 | 2.9306 | 30.48 | 2 | 56.9 | 0.5 | 31.0 | 4.5 |
| 1 2 −3 | 2.8129 | 31.79 | 2 | 10.0 | 0.0 | 24.2 | 2.6 |
| 1 0 5 | 2.7275 | 32.81 | 2 | 147.6 | 2.7 | 2.0 | 0.0 |
| 1 0 −5 | 2.7256 | 32.83 | 2 | 112.8 | 1.6 | 30.0 | 3.7 |
| 2 2 1 | 2.7234 | 32.86 | 2 | 73.2 | 0.7 | 34.3 | 4.8 |
| −2 2 1 | 2.7111 | 33.01 | 2 | 88.2 | 0.9 | 35.1 | 5.0 |
| 0 3 0 | 2.7103 | 33.02 | 2 | 8.4 | 0.0 | 23.9 | 2.3 |
| 0 3 2 | 2.5936 | 34.55 | 2 | 53.8 | 0.3 | 30.2 | 3.4 |
| 1 1 −5 | 2.5425 | 35.27 | 2 | 463.3 | 22.6 | 97.9 | 34.3 |
| 1 −1 5 | 2.5418 | 35.28 | 2 | 403.6 | 17.1 | 90.6 | 29.4 |
| 2 2 −2 | 2.5398 | 35.31 | 2 | 405.6 | 17.3 | 91.6 | 30.0 |
| 1 3 1 | 2.5370 | 35.35 | 2 | 449.8 | 21.2 | 96.4 | 33.1 |
| 2 −2 2 | 2.5317 | 35.43 | 2 | 444.7 | 20.6 | 96.4 | 33.1 |
| −1 3 1 | 2.5297 | 35.46 | 2 | 414.9 | 17.9 | 91.9 | 30.0 |
| −2 1 4 | 2.5132 | 35.70 | 2 | 20.1 | 0.0 | 26.6 | 2.5 |
| 2 1 −4 | 2.4551 | 36.57 | 2 | 75.5 | 0.6 | 32.9 | 3.6 |
| 2 −1 4 | 2.4532 | 36.60 | 2 | 97.8 | 0.9 | 36.6 | 4.5 |
| 1 3 2 | 2.4524 | 36.61 | 2 | 85.8 | 0.7 | 26.4 | 2.3 |
| 0 2 5 | 2.4488 | 36.67 | 2 | 174.3 | 2.9 | 21.9 | 1.6 |
| 3 0 1 | 2.4449 | 36.73 | 2 | 51.9 | 0.3 | 30.6 | 3.1 |
| 2 2 3 | 2.4402 | 36.80 | 2 | 60.2 | 0.3 | 31.0 | 3.2 |
| 3 −1 0 | 2.3685 | 37.96 | 2 | 99.5 | 0.9 | 37.6 | 4.4 |
| 1 2 5 | 2.3284 | 38.64 | 2 | 74.4 | 0.5 | 32.7 | 3.2 |
| 0 3 −3 | 2.3111 | 38.94 | 2 | 87.4 | 0.6 | 51.6 | 8.0 |
| 0 1 −6 | 2.3008 | 39.12 | 2 | 46.7 | 0.2 | 29.7 | 2.6 |
| 2 0 −5 | 2.3006 | 39.12 | 2 | 73.5 | 0.5 | 33.4 | 3.3 |
| −1 1 6 | 2.2644 | 39.78 | 2 | 115.1 | 1.1 | 37.1 | 4.0 |
| 3 −1 2 | 2.2428 | 40.18 | 2 | 100.5 | 0.8 | 37.0 | 3.9 |
| 2 3 0 | 2.1948 | 41.09 | 2 | 97.5 | 0.7 | 37.5 | 3.8 |
| 2 −3 0 | 2.1858 | 41.27 | 2 | 83.8 | 0.5 | 34.8 | 3.3 |
| 0 2 6 | 2.1519 | 41.95 | 2 | 596.6 | 25.5 | 115.7 | 35.0 |
| 1 3 4 | 2.1516 | 41.96 | 2 | 141.1 | 1.4 | 41.6 | 4.5 |
| 3 1 3 | 2.1512 | 41.96 | 2 | 655.9 | 30.8 | 125.9 | 41.5 |
| −3 1 3 | 2.1452 | 42.09 | 2 | 651.9 | 30.3 | 125.2 | 40.8 |
| 2 3 2 | 2.1319 | 42.36 | 2 | 48.9 | 0.2 | 29.3 | 2.2 |
| 3 −2 1 | 2.0820 | 43.43 | 2 | 62.0 | 0.3 | 32.5 | 2.6 |
| 0 1 7 | 2.0575 | 43.97 | 2 | 133.2 | 1.1 | 55.0 | 7.3 |
| 3 2 2 | 2.0550 | 44.03 | 2 | 139.9 | 1.3 | 58.4 | 8.2 |
| 3 0 4 | 2.0542 | 44.05 | 2 | 115.3 | 0.9 | 55.0 | 7.3 |
| 0 3 5 | 2.0528 | 44.08 | 2 | 100.4 | 0.6 | 50.6 | 6.2 |
| 3 0 −4 | 2.0522 | 44.09 | 2 | 151.5 | 1.5 | 59.6 | 8.5 |
| −3 2 2 | 2.0466 | 44.22 | 2 | 103.7 | 0.7 | 53.2 | 6.8 |
| 1 3 −4 | 2.0387 | 44.40 | 2 | 38.8 | 0.1 | 29.7 | 2.1 |
| 1 −3 4 | 2.0357 | 44.47 | 2 | 49.8 | 0.2 | 30.8 | 2.2 |
| 1 0 −7 | 2.0144 | 44.96 | 2 | 103.1 | 0.7 | 35.4 | 2.9 |
| 0 4 −1 | 1.9970 | 45.38 | 2 | 52.1 | 0.2 | 31.1 | 2.2 |
| 1 2 −6 | 1.9676 | 46.10 | 2 | 316.0 | 5.8 | 3.9 | 0.0 |
| 1 −2 6 | 1.9663 | 46.13 | 2 | 573.1 | 19.0 | 116.2 | 30.0 |
| 2 3 −3 | 1.9657 | 46.14 | 2 | 604.8 | 21.2 | 121.2 | 32.6 |
| 2 2 −5 | 1.9647 | 46.17 | 2 | 62.8 | 0.2 | 30.9 | 2.1 |
| 1 4 0 | 1.9629 | 46.21 | 2 | 336.6 | 6.5 | 6.7 | 0.1 |
| 2 −3 3 | 1.9601 | 46.28 | 2 | 338.7 | 6.6 | 6.4 | 0.1 |
| 1 −4 0 | 1.9586 | 46.32 | 2 | 567.1 | 18.5 | 115.4 | 29.3 |
| 2 −1 6 | 1.9564 | 46.37 | 2 | 88.1 | 0.4 | 34.9 | 2.7 |
| 3 2 −3 | 1.9225 | 47.24 | 2 | 71.7 | 0.3 | 34.4 | 2.5 |
| 0 2 7 | 1.9088 | 47.60 | 2 | 209.5 | 2.4 | 49.9 | 5.2 |
| 0 3 6 | 1.8716 | 48.61 | 2 | 84.0 | 0.4 | 32.8 | 2.2 |
| −1 4 3 | 1.8556 | 49.05 | 2 | 119.0 | 0.7 | 38.6 | 3.0 |
| 1 2 7 | 1.8502 | 49.21 | 2 | 98.2 | 0.5 | 34.3 | 2.3 |
| 0 0 8 | 1.8316 | 49.74 | 2 | 339.7 | 5.6 | 10.7 | 0.2 |
| 3 3 1 | 1.8285 | 49.83 | 2 | 389.4 | 7.4 | 15.3 | 0.5 |
| 3 1 −5 | 1.8281 | 49.84 | 2 | 376.6 | 6.9 | 13.8 | 0.4 |
| 3 −1 5 | 1.8273 | 49.87 | 2 | 370.2 | 6.7 | 12.7 | 0.3 |
| 0 4 4 | 1.8250 | 49.93 | 2 | 355.2 | 6.1 | 13.0 | 0.3 |
| −3 3 1 | 1.8203 | 50.07 | 2 | 375.9 | 6.8 | 13.9 | 0.4 |
| 2 1 7 | 1.8020 | 50.62 | 2 | 459.9 | 9.9 | 100.8 | 19.3 |
| 2 3 5 | 1.8003 | 50.67 | 2 | 289.3 | 3.9 | 3.7 | 0.0 |
| −2 1 7 | 1.7987 | 50.71 | 2 | 289.7 | 3.9 | 4.2 | 0.0 |
| 4 1 −1 | 1.7974 | 50.75 | 2 | 513.7 | 12.3 | 111.2 | 23.4 |
| 4 −1 1 | 1.7945 | 50.84 | 2 | 302.2 | 4.2 | 2.8 | 0.0 |
| −2 3 5 | 1.7941 | 50.85 | 2 | 468.4 | 10.2 | 101.7 | 19.5 |
| −2 4 1 | 1.7786 | 51.33 | 2 | 78.0 | 0.3 | 33.3 | 2.1 |
| 4 1 2 | 1.7671 | 51.69 | 2 | 141.2 | 0.9 | 44.0 | 3.6 |
| −3 2 5 | 1.7392 | 52.58 | 2 | 146.8 | 0.9 | 41.8 | 3.1 |
| 4 0 −3 | 1.7371 | 52.65 | 2 | 122.5 | 0.6 | 39.3 | 2.8 |
| 0 4 −4 | 1.7333 | 52.77 | 2 | 597.0 | 15.2 | 122.7 | 26.7 |
| 3 1 6 | 1.7185 | 53.26 | 2 | 134.0 | 0.8 | 41.4 | 3.0 |
| 1 −1 8 | 1.7164 | 53.33 | 2 | 109.5 | 0.5 | 36.7 | 2.3 |
| −2 3 6 | 1.6693 | 54.96 | 2 | 124.5 | 0.6 | 39.0 | 2.5 |
| 2 0 8 | 1.6438 | 55.89 | 2 | 312.4 | 3.7 | 80.9 | 10.6 |
| 2 0 −8 | 1.6424 | 55.94 | 2 | 252.9 | 2.4 | 72.0 | 8.4 |
| 2 4 4 | 1.6412 | 55.98 | 2 | 271.8 | 2.8 | 75.1 | 9.1 |
| 4 2 −2 | 1.6407 | 56.00 | 2 | 367.1 | 5.0 | 91.7 | 13.5 |
| 4 −2 2 | 1.6364 | 56.16 | 2 | 320.3 | 3.8 | 84.8 | 11.5 |
| −2 4 4 | 1.6355 | 56.20 | 2 | 289.5 | 3.1 | 77.3 | 9.6 |
| −4 1 4 | 1.6315 | 56.35 | 2 | 100.7 | 0.4 | 37.3 | 2.2 |
| 2 1 8 | 1.6291 | 56.44 | 2 | 180.8 | 1.2 | 46.5 | 3.4 |
| 0 1 −9 | 1.5781 | 58.44 | 2 | 41.0 | 0.1 | 40.9 | 2.5 |
| 3 2 −6 | 1.5760 | 58.52 | 2 | 42.6 | 0.1 | 43.2 | 2.8 |
| 3 4 0 | 1.5752 | 58.55 | 2 | 46.0 | 0.1 | 44.0 | 2.9 |
| 3 −2 6 | 1.5740 | 58.60 | 2 | 72.1 | 0.2 | 47.7 | 3.4 |
| 0 5 3 | 1.5717 | 58.69 | 2 | 56.8 | 0.1 | 43.2 | 2.8 |
| 3 −4 0 | 1.5686 | 58.82 | 2 | 75.8 | 0.2 | 48.0 | 3.4 |
| 0 3 8 | 1.5622 | 59.09 | 2 | 140.5 | 0.7 | 39.9 | 2.4 |
| −2 4 5 | 1.5584 | 59.24 | 2 | 167.0 | 0.9 | 45.4 | 3.0 |
| 2 0 −9 | 1.4908 | 62.22 | 2 | 129.5 | 0.5 | 40.0 | 2.2 |
| 2 1 −9 | 1.4526 | 64.05 | 2 | 412.4 | 4.7 | 97.0 | 12.4 |
| 2 5 3 | 1.4501 | 64.17 | 2 | 407.6 | 4.6 | 96.6 | 12.2 |
| 4 −3 3 | 1.4465 | 64.35 | 2 | 434.6 | 5.2 | 103.3 | 13.9 |
| 5 1 −2 | 1.4326 | 65.05 | 2 | 119.0 | 0.4 | 41.5 | 2.2 |
| 2 5 4 | 1.4099 | 66.23 | 2 | 169.3 | 0.7 | 45.5 | 2.6 |
| 0 5 −5 | 1.3867 | 67.49 | 2 | 116.6 | 0.3 | 53.5 | 3.5 |
| 4 3 5 | 1.3809 | 67.81 | 2 | 356.0 | 3.1 | 90.1 | 9.8 |
| −1 2 10 | 1.3809 | 67.81 | 2 | 289.2 | 2.0 | 75.8 | 7.0 |
| 1 4 8 | 1.3803 | 67.84 | 2 | 306.5 | 2.3 | 78.8 | 7.5 |
| 5 0 4 | 1.3787 | 67.93 | 2 | 394.1 | 3.8 | 98.0 | 11.6 |
| −4 1 7 | 1.3781 | 67.97 | 2 | 345.6 | 2.9 | 87.8 | 9.3 |
| −5 2 2 | 1.3754 | 68.12 | 2 | 393.5 | 3.8 | 97.5 | 11.5 |
| 0 2 −10 | 1.3525 | 69.43 | 2 | 405.9 | 3.8 | 97.0 | 11.1 |
| 3 3 −7 | 1.3514 | 69.50 | 2 | 451.1 | 4.7 | 106.2 | 13.2 |
| 3 5 −1 | 1.3502 | 69.57 | 2 | 457.8 | 4.9 | 107.5 | 13.6 |
| 3 −3 7 | 1.3492 | 69.63 | 2 | 437.3 | 4.4 | 104.1 | 12.7 |
| 0 6 2 | 1.3472 | 69.75 | 2 | 410.2 | 3.9 | 97.8 | 11.2 |
| 3 −5 1 | 1.3451 | 69.87 | 2 | 438.7 | 4.4 | 104.2 | 12.6 |

### Limits

As a test, six supercells were drawn from the harmonic phonons' own distribution of displacements, with zero-point motion. This is the rms force that the harmonic constants miss in them, as a share of the whole, at the first of 100, 300 and 600 K where it passes 40%. The test's supercell is smaller than the phonons', and has harmonic constants of its own. A large share need not shift an element's mean frequency much.

| T (K) | All atoms of S19 | Sc | Sn | I |
| --- | --- | --- | --- | --- |
| 600 | 37% | 35% | 41% | 37% |

Texture, absorption, anomalous scattering and diffuse scattering are left out. For Sn in S19 41% of the rms force isn't harmonic at 600 K, so that element's motion is rough from there. No separate long-range electric term is added to the phonons, so the splitting of longitudinal from transverse optical modes is missing at Γ and rough near it.

## Local structure and the atoms' vibrations of polymorph S19

The phonons here are calculated in the learned interatomic potential that was used for the structure search.

Total scattering and X-ray absorption fine structure see distances between atoms, blurred by vibration. Neighbours tend to move together, so the blur is less than their separate motions would give. For two atoms joined by the unit vector d, the mean square relative displacement is σ² = d·U₁·d + d·U₂·d − 2⟨(d·u₁)(d·u₂)⟩, where U is an atom's own mean square displacement and the last term is summed over all the phonons with their phases.

### Polymorph S19

The phonons are the learned potential's, from a supercell of 1144 atoms and a mesh of 12×10×6 wave vectors. Distances are those of its static structure, with no thermal expansion.

#### Near contacts

Each row is a set of contacts that symmetry makes equal, in the first shell of its two elements. Two elements are listed if their shortest distance is within 1.25 times the larger of their nearest-neighbour distances. A shell ends at the widest gap in their distances that begins within 1.35 times the shortest. σ² is in Å². The last column is the share of the two atoms' separate motion at 300 K that their moving together removes.

| Pair | Length (Å) | In the primitive cell | σ² at 20 K | σ² at 100 K | σ² at 200 K | σ² at 300 K | σ² at 450 K | σ² at 600 K | Correlation |
| --- | --- | --- | --- | --- | --- | --- | --- | --- | --- |
| Sc–I | 2.869 | 2 | 0.0027 | 0.0034 | 0.0052 | 0.0073 | 0.0106 | 0.0139 | 81% |
| Sc–I | 2.869 | 2 | 0.0027 | 0.0033 | 0.0051 | 0.0072 | 0.0105 | 0.0138 | 82% |
| Sc–I | 2.870 | 2 | 0.0027 | 0.0034 | 0.0052 | 0.0073 | 0.0106 | 0.0140 | 81% |
| Sc–I | 2.871 | 2 | 0.0027 | 0.0034 | 0.0052 | 0.0073 | 0.0106 | 0.0140 | 80% |
| Sc–I | 2.873 | 2 | 0.0028 | 0.0036 | 0.0057 | 0.0081 | 0.0118 | 0.0156 | 80% |
| Sc–I | 2.874 | 2 | 0.0027 | 0.0034 | 0.0052 | 0.0073 | 0.0106 | 0.0140 | 80% |
| Sc–I | 2.874 | 2 | 0.0028 | 0.0036 | 0.0057 | 0.0081 | 0.0118 | 0.0155 | 79% |
| Sc–I | 2.876 | 2 | 0.0028 | 0.0035 | 0.0054 | 0.0076 | 0.0111 | 0.0146 | 80% |
| Sc–I | 2.879 | 2 | 0.0029 | 0.0037 | 0.0059 | 0.0083 | 0.0121 | 0.0160 | 80% |
| Sc–I | 2.882 | 2 | 0.0029 | 0.0037 | 0.0058 | 0.0082 | 0.0120 | 0.0158 | 80% |
| Sc–I | 2.884 | 2 | 0.0028 | 0.0035 | 0.0055 | 0.0077 | 0.0112 | 0.0148 | 80% |
| Sc–I | 2.886 | 2 | 0.0028 | 0.0035 | 0.0055 | 0.0078 | 0.0114 | 0.0150 | 80% |
| Sn–I | 2.965 | 2 | 0.0023 | 0.0033 | 0.0057 | 0.0083 | 0.0123 | 0.0163 | 84% |
| Sn–I | 2.986 | 2 | 0.0024 | 0.0036 | 0.0063 | 0.0092 | 0.0135 | 0.0180 | 82% |
| Sn–I | 3.101 | 2 | 0.0028 | 0.0047 | 0.0085 | 0.0125 | 0.0186 | 0.0247 | 77% |
| Sn–I | 3.133 | 2 | 0.0029 | 0.0051 | 0.0092 | 0.0136 | 0.0202 | 0.0268 | 75% |
| Sn–I | 3.347 | 2 | 0.0036 | 0.0077 | 0.0145 | 0.0214 | 0.0320 | 0.0425 | 61% |
| Sn–I | 3.389 | 2 | 0.0037 | 0.0079 | 0.0148 | 0.0220 | 0.0328 | 0.0436 | 59% |

Where a shell is narrow, a measurement sees its thermal σ² and the static variance of its lengths added together. By kind, and split at any gap of over 0.2 Å, these are:

| Pair | Contacts in the primitive cell | Mean length (Å) | Static variance (Å²) | Thermal σ² at 20 K (Å²) | At 300 K | Range of lengths (Å) | Range of σ² at 300 K |
| --- | --- | --- | --- | --- | --- | --- | --- |
| Sc–I | 24 | 2.876 | 0.0000 | 0.0028 | 0.0077 | 2.869 to 2.886 | 0.0072 to 0.0083 |
| Sn–I from 2.96 Å | 8 | 3.046 | 0.0052 | 0.0026 | 0.0109 | 2.965 to 3.133 | 0.0083 to 0.0136 |
| Sn–I from 3.35 Å | 4 | 3.368 | 0.0004 | 0.0037 | 0.0217 | 3.347 to 3.389 | 0.0214 to 0.0220 |

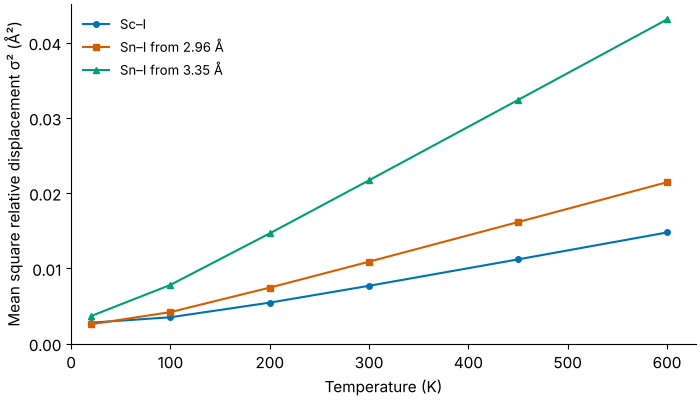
The mean σ² of each kind of near contact in S19. A stiff bond has a small value that rises slowly.

#### Pair distribution

Every pair within 13.5 Å adds a Gaussian of variance σ² at its distance. With ρᵢⱼ(r) the pairs of two elements per Å and per atom, each counted from both of its atoms, ρ the atoms per Å³ and w an element's weight, G(r) = Σ wᵢ·wⱼ·ρᵢⱼ(r)/(⟨w⟩²·r) − 4πr·ρ. Here ρ = 1/38.338. For X-rays w is taken as the atomic number, and for neutrons it is the natural element's scattering length in pymatgen's table. At 300 K, in 1/Å²:

| r (Å) | X-rays | neutrons |
| --- | --- | --- |
| 1.20 | −0.39 | −0.39 |
| 1.30 | −0.43 | −0.43 |
| 1.40 | −0.46 | −0.46 |
| 1.50 | −0.49 | −0.49 |
| 1.60 | −0.52 | −0.52 |
| 1.70 | −0.56 | −0.56 |
| 1.80 | −0.59 | −0.59 |
| 1.90 | −0.62 | −0.62 |
| 2.00 | −0.66 | −0.66 |
| 2.10 | −0.69 | −0.69 |
| 2.20 | −0.72 | −0.72 |
| 2.30 | −0.75 | −0.75 |
| 2.40 | −0.79 | −0.79 |
| 2.50 | −0.82 | −0.82 |
| 2.60 | −0.84 | −0.81 |
| 2.70 | −0.62 | −0.15 |
| 2.80 | 0.45 | 2.77 |
| 2.90 | 1.27 | 4.23 |
| 3.00 | 0.55 | 1.36 |
| 3.10 | −0.15 | −0.33 |
| 3.20 | −0.45 | −0.68 |
| 3.30 | −0.63 | −0.80 |
| 3.40 | −0.75 | −0.89 |
| 3.50 | −0.91 | −1.00 |
| 3.60 | −1.01 | −1.08 |
| 3.70 | −0.84 | −1.02 |
| 3.80 | −0.11 | −0.66 |
| 3.90 | 1.31 | 0.15 |
| 4.00 | 2.81 | 1.30 |
| 4.10 | 3.46 | 2.19 |
| 4.20 | 2.98 | 2.05 |
| 4.30 | 1.88 | 1.01 |
| 4.40 | 0.86 | 0.03 |
| 4.50 | 0.17 | −0.47 |
| 4.60 | −0.31 | −0.72 |
| 4.70 | −0.65 | −0.88 |
| 4.80 | −0.85 | −0.91 |
| 4.90 | −0.89 | −0.74 |
| 5.00 | −0.82 | −0.45 |
| 5.10 | −0.76 | −0.25 |
| 5.20 | −0.79 | −0.27 |
| 5.30 | −0.86 | −0.41 |
| 5.40 | −0.86 | −0.44 |
| 5.50 | −0.69 | −0.25 |
| 5.60 | −0.23 | 0.10 |
| 5.70 | 0.35 | 0.35 |
| 5.80 | 0.31 | 0.08 |
| 5.90 | −0.29 | −0.56 |
| 6.00 | −0.75 | −1.07 |
| 6.10 | −0.94 | −1.30 |
| 6.20 | −0.98 | −1.25 |
| 6.30 | −0.94 | −0.93 |
| 6.40 | −0.83 | −0.44 |
| 6.50 | −0.66 | 0.00 |
| 6.60 | −0.48 | 0.24 |
| 6.70 | −0.27 | 0.39 |
| 6.80 | 0.09 | 0.59 |
| 6.90 | 0.64 | 0.88 |
| 7.00 | 1.26 | 1.23 |
| 7.10 | 1.70 | 1.47 |
| 7.20 | 1.75 | 1.36 |
| 7.30 | 1.37 | 0.83 |
| 7.40 | 0.77 | 0.09 |
| 7.50 | 0.23 | −0.50 |
| 7.60 | 0.00 | −0.69 |
| 7.70 | 0.13 | −0.43 |
| 7.80 | 0.55 | 0.18 |
| 7.90 | 1.00 | 0.92 |
| 8.00 | 1.24 | 1.44 |

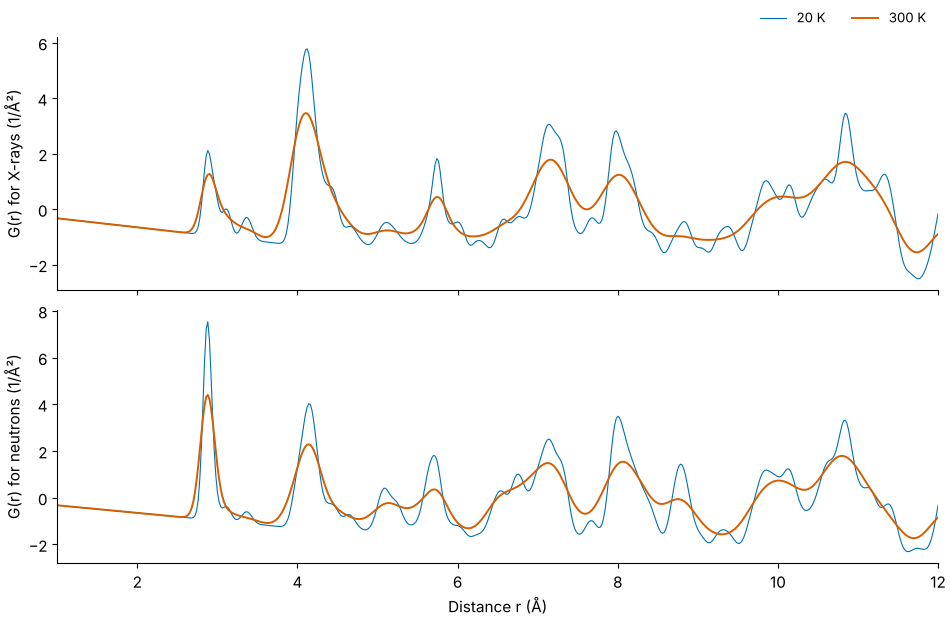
The reduced pair distribution function of S19 at 20 and 300 K, weighted for X-rays and for neutrons. The peaks' widths come from harmonic vibration alone, with no instrument's blur.

#### Kinetic energies and isotopes

An atom's kinetic energy K is half of its share of every mode's energy, and its mean force constant is its mass times its mean square angular frequency. K exceeds the classical 3kT/2 by an amount that, when hot, goes as the force constant over the mass, so among one element's sites the stiffest draws the heavy isotopes most. Modes too soft to count elsewhere are given their classical energy here. For a nominal isotope one unit heavier than the element's mean mass m, whether or not it has one, ln β = (K/kT − 3/2)/(m + 1), to first order in the mass. For the first site below at 300 K that is (41.834/25.852 − 1.5)/(44.96 + 1) = 2.57×10⁻³. Between two phases at equilibrium the difference of their 1000 ln β is the vibrational part of the fractionation, per thousand. In the heaviest elements the nucleus's size matters more.

| Element | Atoms | Nearest neighbour (Å) | K at 20 K (meV) | K at 300 K | K at 600 K | Force constant (N/m) | 1000 ln β at 300 K | At 600 K |
| --- | --- | --- | --- | --- | --- | --- | --- | --- |
| Sc | 2 | 2.869 | 18.122 | 41.834 | 79.106 | 111 | 2.57 | 0.65 |
| Sc | 2 | 2.869 | 18.120 | 41.813 | 79.095 | 110 | 2.55 | 0.65 |
| Sn | 2 | 2.965 | 8.308 | 39.485 | 77.911 | 67 | 0.23 | 0.06 |
| I | 2 | 2.874 | 7.423 | 39.316 | 77.826 | 54 | 0.16 | 0.04 |
| I | 2 | 2.882 | 7.302 | 39.328 | 77.832 | 56 | 0.17 | 0.04 |
| I | 2 | 2.879 | 7.325 | 39.299 | 77.818 | 53 | 0.16 | 0.04 |
| I | 2 | 2.869 | 7.717 | 39.401 | 77.869 | 63 | 0.19 | 0.05 |
| I | 2 | 2.873 | 7.244 | 39.318 | 77.827 | 55 | 0.16 | 0.04 |
| I | 2 | 2.871 | 7.635 | 39.383 | 77.860 | 61 | 0.18 | 0.05 |
| I | 2 | 2.869 | 7.631 | 39.383 | 77.861 | 61 | 0.18 | 0.05 |
| I | 2 | 2.874 | 7.683 | 39.388 | 77.863 | 62 | 0.18 | 0.05 |

### Limits

As a test, six supercells were drawn from the harmonic phonons' own distribution of displacements, with zero-point motion. This is the rms force that the harmonic constants miss in them, as a share of the whole, at the first of 100, 300 and 600 K where it passes 40%. The test's supercell is smaller than the phonons', and has harmonic constants of its own. A large share need not shift an element's mean frequency much.

| T (K) | All atoms of S19 | Sc | Sn | I |
| --- | --- | --- | --- | --- |
| 600 | 37% | 35% | 41% | 37% |

The motion is harmonic, so the peaks are symmetric. These values have no error bar of their own. For Sn in S19 41% of the rms force isn't harmonic at 600 K, so that element's motion is rough from there. No separate long-range electric term is added to the phonons, so the splitting of longitudinal from transverse optical modes is missing at Γ and rough near it.

## Optical properties of Sc2SnI8 in polymorph S19

It is one ordered structure, in space group P-1.

#### Set-up

The cell has 22 atoms, and these vectors in Å, which fix the axes x, y and z and all fractional coordinates: a₁ = (7.3918, 0.0061, -0.0040); a₂ = (0.0321, 8.0665, -0.0132); a₃ = (0.0307, 0.9746, 14.5342). The ground state is that of r²SCAN+rVV10 in VASP, at 600 eV on a 3×3×2 mesh, with 184 valence electrons.

```
       N       E                     dE             d eps       ncg     rms          rms(c)
DAV:   1    -0.518312791718E+03   -0.51831E+03   -0.57977E+00  3960   0.126E+01    0.453E+00
DAV:   2    -0.518360899068E+03   -0.48107E-01   -0.54419E-01  4432   0.533E+00    0.330E+00
DAV:   3    -0.518365006115E+03   -0.41070E-02   -0.71119E-02  4256   0.204E+00    0.105E+00
DAV:   4    -0.518367980431E+03   -0.29743E-02   -0.26164E-02  4320   0.757E-01    0.386E-01
DAV:   5    -0.518368135541E+03   -0.15511E-03   -0.29953E-03  4184   0.359E-01    0.388E-01
DAV:   6    -0.518368097197E+03    0.38344E-04   -0.54211E-04  3856   0.135E-01    0.292E-01
DAV:   7    -0.518367821378E+03    0.27582E-03   -0.71053E-04  3808   0.167E-01    0.717E-02
DAV:   8    -0.518367759064E+03    0.62313E-04   -0.19554E-04  3760   0.889E-02    0.110E-01
DAV:   9    -0.518367745463E+03    0.13602E-04   -0.15897E-05  1840   0.443E-02    0.674E-02
DAV:  10    -0.518367706668E+03    0.38794E-04   -0.79710E-05  3376   0.590E-02    0.190E-02
DAV:  11    -0.518367687630E+03    0.19039E-04   -0.80096E-06  1688   0.329E-02    0.202E-02
DAV:  12    -0.518367676288E+03    0.11342E-04   -0.45553E-06  1800   0.401E-02    0.855E-03
DAV:  13    -0.518367675786E+03    0.50238E-06   -0.25824E-06  1720   0.346E-02
   1 F= -.51836768E+03 E0= -.51836768E+03  d E =-.146823E-39
```

Its density was then held while many empty bands were found on other meshes. ε₂ is the sum of the squared dipoles of all the vertical transitions at each energy, integrated by tetrahedra, and ε₁ follows from it by the Kramers–Kronig relation. This treats electrons and holes as independent, so it has no excitons, no local fields and no transitions that need a phonon. These are the optical run's main settings.

```
ENCUT = 600
NBANDS = 337
ISMEAR = -5
SIGMA = 0.03
METAGGA = R2SCAN
LUSE_VDW = True
BPARAM = 11.95
CPARAM = 0.0093
ICHARG = 11
LOPTICS = True
OMEGAMAX = 120
NEDOS = 12001
CSHIFT = 1e-06
```

#### Convergence

On the 3×3×1 mesh VASP's real part begins with the static tensor:

```
  frequency dependent      REAL DIELECTRIC FUNCTION (independent particle, no local field effects) density-density
     E(ev)        X           Y           Z          XY          YZ          ZX
    0.000000    6.199032    5.778035    6.064467   -0.045934    0.332922    0.015774
```

On the 4×4×2 mesh VASP's real part begins with the static tensor:

```
  frequency dependent      REAL DIELECTRIC FUNCTION (independent particle, no local field effects) density-density
     E(ev)        X           Y           Z          XY          YZ          ZX
    0.000000    6.068693    5.662502    5.950099   -0.032599    0.304614    0.033745
```

| Mesh | Distinct points | Bands | Complete to (eV) | Least direct gap (eV) | ε₁(0) along x | Along y | Along z | Mean |
| --- | --- | --- | --- | --- | --- | --- | --- | --- |
| 3×3×1 | 5 | 352 | 23.79 | 2.004 | 6.199 | 5.778 | 6.064 | 6.014 |
| 4×4×2 | 20 | 352 | 23.58 | 1.918 | 6.069 | 5.662 | 5.950 | 5.894 |

A run is complete up to its top band's lowest level, measured from the valence top. VASP rounds the number of bands up to suit its processors, so two meshes can have unlike numbers. The finer mesh is the one used from here on. As a check, the static limit was also summed directly from the dipoles at the mesh's points, as ε = 1 + (8π e²/V) Σ w r²/ΔE, where r² is the squared dipole as a mean over x, y and z, with e² = 14.400 eV Å, V = 866.70 Å³ and w each point's weight with its spins. That gives 5.897, against 5.894 from VASP. Up to 21 eV, where both runs are complete, this sum is 5.843 on the coarser mesh and 5.853 on the finer. The table shows how this sum and the oscillator strengths build up with the transitions' energy.

| Up to (eV) | ε₁(0) so far | Electrons' worth of strength |
| --- | --- | --- |
| 2 | 1.006 | 0.01 |
| 3 | 1.642 | 2.65 |
| 4 | 2.542 | 9.71 |
| 5 | 3.530 | 22.25 |
| 6 | 4.094 | 32.64 |
| 7 | 4.334 | 39.01 |
| 8 | 4.646 | 50.19 |
| 9 | 5.003 | 66.38 |
| 10 | 5.308 | 83.62 |
| 12 | 5.630 | 107.33 |
| 14 | 5.742 | 119.01 |
| 16 | 5.802 | 127.36 |
| 18 | 5.831 | 132.68 |
| 20 | 5.847 | 136.28 |
| 22 | 5.857 | 138.94 |
| 24 | 5.863 | 140.80 |
| 26 | 5.868 | 142.82 |
| 28 | 5.868 | 142.99 |
| 30 | 5.868 | 143.16 |
| all | 5.897 | 164.20 |

A complete set of bands would give about the cell's 184 electrons, so 20 are missing, all in transitions above 23.58 eV. One electron's strength at the energy ΔE adds (4π e² ħ²/mV)/ΔE² = 1.59 eV²/ΔE² to the static permittivity. So the permittivity here is too low, by at most 20 × 1.59/23.58² = 0.06, and by less as far as those transitions lie higher.

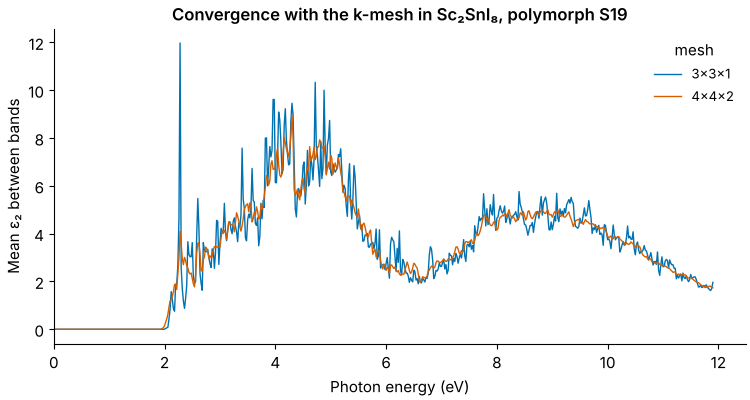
The mean ε₂ of transitions between bands on each k-mesh, as calculated, with no shift and no further smoothing.

#### The gap

The band edges were sought on the finer mesh and in a further run at the held density, at Γ and at the band edges' own points. These are VASP's levels in eV round the gap, where the edges and the least direct gap lie.

```
 k-point     1 :       0.0000    0.0000    0.5000
  band No.  band energies     occupation
     91       2.2745      2.00000
     92       2.6359      2.00000
     93       4.5541      0.00000
     94       4.5647      0.00000
 k-point     2 :      -0.5000    0.0000    0.0000
  band No.  band energies     occupation
     91       2.2274      2.00000
     92       2.2616      2.00000
     93       4.4662      0.00000
     94       4.4836      0.00000
```

So r²SCAN+rVV10 has the valence top at (0, 0, 0.5) and the conduction bottom at (-0.5, 0, 0), and its gap is 4.4662 − 2.6359 = 1.830 eV. The least direct gap is 1.918 eV, at (0, 0, 0.5).

A semilocal functional tends to make gaps too narrow, so the levels were calculated again in the hybrid HSE06. A gap needs fewer k-points than a spectrum does. It was run at 500 eV on a 2×2×1 mesh, with the band edges' own points added at no weight where the mesh lacks them. r²SCAN was run first with the same settings and no rVV10, to give the starting orbitals and a gap to compare with.

```
 k-point     5 :       0.0000    0.0000   -0.5000
  band No.  band energies     occupation
     91       2.2782      2.00000
     92       2.6364      1.99971
     93       4.5676      0.00000
     94       4.5754      0.00000
 k-point     2 :       0.5000    0.0000    0.0000
  band No.  band energies     occupation
     91       2.2319      2.00000
     92       2.2662      2.00000
     93       4.4794      0.00000
     94       4.4965      0.00000
```

Its gap is 4.4794 − 2.6364 = 1.843 eV, and its least direct gap among these few points 1.931 eV. The hybrid then took these settings and cycles.

```
ENCUT = 500
NBANDS = 128
GGA = PE
LHFCALC = True
HFSCREEN = 0.20787
PRECFOCK = Fast
```

```
       N       E                     dE             d eps       ncg     rms          rms(c)
DAV:   1    -0.107279437428E+03   -0.10728E+03   -0.47434E+00  2112   0.128E+01    0.128E+00
DAV:   2    -0.107328156232E+03   -0.48719E-01   -0.80828E-01  2464   0.440E+00    0.113E+00
DAV:   3    -0.107312133414E+03    0.16023E-01   -0.96461E-02  2432   0.145E+00    0.778E-01
DAV:   4    -0.107314597967E+03   -0.24646E-02   -0.28508E-02  2528   0.671E-01    0.584E-01
DAV:   5    -0.107315367041E+03   -0.76907E-03   -0.40924E-03  1968   0.241E-01    0.445E-01
DAV:   6    -0.107315136002E+03    0.23104E-03   -0.96438E-04  1440   0.161E-01    0.335E-01
DAV:   7    -0.107315096706E+03    0.39296E-04   -0.40330E-04  1120   0.191E-01
   1 F= -.10731510E+03 E0= -.10731510E+03  d E =-.649442E-36
```

These are its levels at every point that was run.

```
 k-point     1 :       0.0000    0.0000    0.0000
  band No.  band energies     occupation
     91       2.0286      2.00000
     92       2.2052      2.00000
     93       5.0110      0.00000
     94       5.0340      0.00000
 k-point     2 :       0.5000    0.0000    0.0000
  band No.  band energies     occupation
     91       1.9715      2.00000
     92       2.0146      2.00000
     93       4.8959      0.00000
     94       4.9104      0.00000
 k-point     3 :       0.0000    0.5000    0.0000
  band No.  band energies     occupation
     91       1.9427      2.00000
     92       2.2538      2.00000
     93       4.9367      0.00000
     94       5.0160      0.00000
 k-point     4 :       0.5000    0.5000    0.0000
  band No.  band energies     occupation
     91       1.9810      2.00000
     92       1.9956      2.00000
     93       4.9309      0.00000
     94       4.9316      0.00000
 k-point     5 :       0.0000    0.0000   -0.5000
  band No.  band energies     occupation
     91       2.0190      2.00000
     92       2.3980      2.00000
     93       4.9800      0.00000
     94       5.0183      0.00000
```

The valence top lies at (0, 0, -0.5) and the conduction bottom at (0.5, 0, 0), so the gap is 4.8959 − 2.3980 = 2.498 eV. Among these points the least direct gap is 2.582 eV, at (0, 0, -0.5). At the same settings the hybrid thus changes the gap by +0.655 eV. Those settings, with no rVV10, a lower cutoff and fewer points, take the gap from r²SCAN+rVV10's 1.830 to 1.843 eV, which no error bar here covers. Against the gap of the spectrum's own bands, HSE06's lies 2.4979 − 1.8303 = 0.6676 eV higher. Moving all their empty levels up by that puts their least direct gap at 1.918 + 0.668 = 2.59 eV.

For an error bar both were run again on a 2×1×1 mesh. First r²SCAN, then HSE06:

```
 k-point     3 :       0.0000    0.0000   -0.5000
  band No.  band energies     occupation
     91       2.2837      2.00000
     92       2.6451      1.99739
     93       4.5799      0.00000
     94       4.5946      0.00000
 k-point     2 :       0.5000    0.0000    0.0000
  band No.  band energies     occupation
     91       2.2392      2.00000
     92       2.2716      2.00000
     93       4.5003      0.00000
     94       4.5152      0.00000
```

```
 k-point     3 :       0.0000    0.0000   -0.5000
  band No.  band energies     occupation
     91       1.9960      2.00000
     92       2.3834      1.99717
     93       4.9964      0.00000
     94       5.0440      0.00000
 k-point     2 :       0.5000    0.0000    0.0000
  band No.  band energies     occupation
     91       1.9675      2.00000
     92       2.0078      2.00000
     93       4.9293      0.00000
     94       4.9315      0.00000
```

Here the gaps are 4.5003 − 2.6451 = 1.855 eV and 4.9293 − 2.3834 = 2.546 eV, so the hybrid's change is +0.691 eV. HSE06's gaps on the two meshes differ by |2.4979 − 2.5459| = 0.0480 eV.

Heavy atoms' orbitals make up part of the band edges, so r²SCAN was also run with spinors and spin–orbit coupling, self-consistently on a 2×2×1 mesh with the band edges' own points added. These are the edges without the coupling, and then with it, where each level holds one electron.

```
 k-point     5 :       0.0000    0.0000   -0.5000
  band No.  band energies     occupation
     91       2.2782      2.00000
     92       2.6364      1.87025
     93       4.5675      0.00000
     94       4.5753      0.00000
 k-point     2 :       0.5000    0.0000    0.0000
  band No.  band energies     occupation
     91       2.2318      2.00000
     92       2.2662      2.00000
     93       4.4795      0.00000
     94       4.4966      0.00000
```

```
 k-point     5 :       0.0000    0.0000   -0.5000
  band No.  band energies     occupation
    181       2.3517      1.00000
    182       2.3517      1.00000
    183       2.7545      1.00000
    184       2.7549      1.00000
    185       4.5869      0.00000
    186       4.5894      0.00000
    187       4.6020      0.00000
    188       4.6080      0.00000
 k-point     2 :       0.5000    0.0000    0.0000
  band No.  band energies     occupation
    181       2.3377      1.00000
    182       2.3377      1.00000
    183       2.3596      1.00000
    184       2.3596      1.00000
    185       4.4935      0.00000
    186       4.4938      0.00000
    187       4.5111      0.00000
    188       4.5113      0.00000
```

Filled bands are counted from the number of electrons, so the lower half of each point's levels is filled. VASP prints other occupations for some, since it smears them, and points of no weight don't set its Fermi level.

The gap goes from 4.4795 − 2.6364 = 1.843 eV to 4.4935 − 2.7549 = 1.739 eV, a change of -0.105 eV. Added to HSE06's gap, that gives 2.39 eV. The spectrum below leaves the coupling out.

#### Which transitions are allowed

A transition's oscillator strength along an axis is f = ΔE |r|² / (ħ²/2m), with r the dipole between its two states, read from VASP's file WAVEDER. It is added up over degenerate levels, for one spin. ħ²/2m is 3.810 eV Å². Here and below, physical constants are CODATA's. V1 is the highest filled band and C1 the lowest empty one. Here a transition counts as allowed if f reaches 0.05 along some axis, as forbidden if it stays under 0.001, and as weak in between. These are the lowest at the points of the further run, among those from at most the 11 highest filled bands to at most the 7 lowest empty ones, with r²SCAN+rVV10's own energies.

At (0, 0, 0.5):

| ΔE (eV) | From | To | r² along x, y, z (Å²) | f along x | f along y | f along z | Kind |
| --- | --- | --- | --- | --- | --- | --- | --- |
| 1.918 | V1 (I p 77% and Sn s 17%) | C1 (Sc d 88%) | 0.0000, 0.0000, 0.0000 | 0.0000 | 0.0000 | 0.0000 | forbidden |
| 1.929 | V1 (I p 77% and Sn s 17%) | C2 (Sc d 92%) | 0.0017, 0.1994, 0.7268 | 0.0008 | 0.1009 | 0.3679 | allowed |
| 2.038 | V1 (I p 77% and Sn s 17%) | C3 (Sc d 88%) | 0.0428, 0.4089, 0.4513 | 0.0229 | 0.2187 | 0.2414 | allowed |
| 2.130 | V1 (I p 77% and Sn s 17%) | C4 (Sc d 88%) | 0.1658, 0.0684, 0.0147 | 0.0927 | 0.0383 | 0.0082 | allowed |
| 2.177 | V1 (I p 77% and Sn s 17%) | C5 (Sc d 90%) | 0.0000, 0.0000, 0.0000 | 0.0000 | 0.0000 | 0.0000 | forbidden |
| 2.209 | V1 (I p 77% and Sn s 17%) | C6 (Sc d 91%) | 0.5997, 0.0174, 0.0000 | 0.3477 | 0.0101 | 0.0000 | allowed |
| 2.223 | V1 (I p 77% and Sn s 17%) | C7 (Sc d 91%) | 0.0001, 0.0000, 0.0000 | 0.0001 | 0.0000 | 0.0000 | forbidden |
| 2.280 | V2 (I p 74% and Sn s 19%) | C1 (Sc d 88%) | 0.0159, 0.1917, 0.8541 | 0.0095 | 0.1147 | 0.5110 | allowed |
| 2.290 | V2 (I p 74% and Sn s 19%) | C2 (Sc d 92%) | 0.0000, 0.0000, 0.0000 | 0.0000 | 0.0000 | 0.0000 | forbidden |
| 2.399 | V2 (I p 74% and Sn s 19%) | C3 (Sc d 88%) | 0.0000, 0.0000, 0.0000 | 0.0000 | 0.0000 | 0.0000 | forbidden |
| 2.492 | V2 (I p 74% and Sn s 19%) | C4 (Sc d 88%) | 0.0000, 0.0000, 0.0000 | 0.0000 | 0.0000 | 0.0000 | forbidden |
| 2.539 | V2 (I p 74% and Sn s 19%) | C5 (Sc d 90%) | 0.0406, 0.0141, 0.0024 | 0.0270 | 0.0094 | 0.0016 | weak |

At (-0.5, 0, 0):

| ΔE (eV) | From | To | r² along x, y, z (Å²) | f along x | f along y | f along z | Kind |
| --- | --- | --- | --- | --- | --- | --- | --- |
| 2.205 | V1 (I p 71% and Sn s 21%) | C1 (Sc d 90%) | 0.0368, 0.0515, 0.1765 | 0.0213 | 0.0298 | 0.1021 | allowed |
| 2.222 | V1 (I p 71% and Sn s 21%) | C2 (Sc d 89%) | 0.0000, 0.0000, 0.0000 | 0.0000 | 0.0000 | 0.0000 | forbidden |
| 2.239 | V2 (I p 74% and Sn s 19%) | C1 (Sc d 90%) | 0.0000, 0.0000, 0.0000 | 0.0000 | 0.0000 | 0.0000 | forbidden |
| 2.256 | V2 (I p 74% and Sn s 19%) | C2 (Sc d 89%) | 0.0674, 0.0378, 0.1590 | 0.0399 | 0.0224 | 0.0942 | allowed |
| 2.379 | V1 (I p 71% and Sn s 21%) | C3 (Sc d 89%) | 0.0000, 0.0000, 0.0000 | 0.0000 | 0.0000 | 0.0000 | forbidden |
| 2.401 | V1 (I p 71% and Sn s 21%) | C4 (Sc d 89%) | 0.0086, 0.1056, 0.2779 | 0.0054 | 0.0665 | 0.1751 | allowed |
| 2.413 | V2 (I p 74% and Sn s 19%) | C3 (Sc d 89%) | 0.0450, 0.0428, 0.1564 | 0.0285 | 0.0271 | 0.0991 | allowed |
| 2.435 | V2 (I p 74% and Sn s 19%) | C4 (Sc d 89%) | 0.0000, 0.0000, 0.0000 | 0.0000 | 0.0000 | 0.0000 | forbidden |
| 2.534 | V1 (I p 71% and Sn s 21%) | C5 (Sc d 91%) | 0.0000, 0.0000, 0.0000 | 0.0000 | 0.0000 | 0.0000 | forbidden |
| 2.569 | V2 (I p 74% and Sn s 19%) | C5 (Sc d 91%) | 0.1849, 0.1411, 0.1797 | 0.1247 | 0.0951 | 0.1211 | allowed |
| 2.577 | V1 (I p 71% and Sn s 21%) | C6 (Sc d 89%) | 0.4005, 0.0940, 0.1054 | 0.2709 | 0.0636 | 0.0713 | allowed |
| 2.611 | V2 (I p 74% and Sn s 19%) | C6 (Sc d 89%) | 0.0000, 0.0000, 0.0000 | 0.0000 | 0.0000 | 0.0000 | forbidden |

At Γ:

| ΔE (eV) | From | To | r² along x, y, z (Å²) | f along x | f along y | f along z | Kind |
| --- | --- | --- | --- | --- | --- | --- | --- |
| 2.129 | V1 (I p 71% and Sn s 20%) | C1 (Sc d 92%) | 0.0000, 0.0000, 0.0000 | 0.0000 | 0.0000 | 0.0000 | forbidden |
| 2.147 | V1 (I p 71% and Sn s 20%) | C2 (Sc d 85% and I p 11%) | 0.0177, 0.0721, 0.0233 | 0.0100 | 0.0406 | 0.0131 | weak |
| 2.218 | V1 (I p 71% and Sn s 20%) | C3 (Sc d 90%) | 0.0000, 0.0000, 0.0000 | 0.0000 | 0.0000 | 0.0000 | forbidden |
| 2.291 | V2 (I p 76% and Sn s 17%) | C1 (Sc d 92%) | 0.0001, 0.0221, 0.1835 | 0.0000 | 0.0133 | 0.1103 | allowed |
| 2.298 | V1 (I p 71% and Sn s 20%) | C4 (Sc d 93%) | 0.0334, 0.1948, 0.3412 | 0.0201 | 0.1175 | 0.2058 | allowed |
| 2.309 | V2 (I p 76% and Sn s 17%) | C2 (Sc d 85% and I p 11%) | 0.0000, 0.0000, 0.0000 | 0.0000 | 0.0000 | 0.0000 | forbidden |
| 2.310 | V1 (I p 71% and Sn s 20%) | C5 (Sc d 90%) | 0.0000, 0.0000, 0.0000 | 0.0000 | 0.0000 | 0.0000 | forbidden |
| 2.380 | V2 (I p 76% and Sn s 17%) | C3 (Sc d 90%) | 0.0191, 0.0029, 0.0864 | 0.0120 | 0.0018 | 0.0540 | allowed |
| 2.405 | V1 (I p 71% and Sn s 20%) | C6 (Sc d 91%) | 0.6701, 0.0000, 0.0397 | 0.4229 | 0.0000 | 0.0250 | allowed |
| 2.410 | V1 (I p 71% and Sn s 20%) | C7 (Sc d 91%) | 0.0006, 0.0000, 0.0000 | 0.0004 | 0.0000 | 0.0000 | forbidden |
| 2.460 | V2 (I p 76% and Sn s 17%) | C4 (Sc d 93%) | 0.0000, 0.0000, 0.0000 | 0.0000 | 0.0000 | 0.0000 | forbidden |
| 2.472 | V2 (I p 76% and Sn s 17%) | C5 (Sc d 90%) | 0.0911, 0.0001, 0.0292 | 0.0591 | 0.0000 | 0.0189 | allowed |

The lowest transition, at (0, 0, 0.5), goes from I p 77% and Sn s 17% to Sc d 88%. It is forbidden. The lowest allowed one at the points listed lies 0.011 eV higher, at (0, 0, 0.5).

#### The spectrum

These are rows of VASP's imaginary part, every 0.1 eV and then every 0.5, on the 4×4×2 mesh, from just under the gap, before any shift.

```
  frequency dependent IMAGINARY DIELECTRIC FUNCTION (independent particle, no local field effects) density-density
     E(ev)      X         Y         Z        XY        YZ        ZX
    1.700000    0.000000    0.000000    0.000000    0.000000    0.000000    0.000000
    1.800000    0.000000    0.000000    0.000000    0.000000    0.000000    0.000000
    1.900000    0.000000    0.000000    0.000000    0.000000    0.000000    0.000000
    2.000000    0.051131    0.098340    0.284516   -0.014089    0.148454   -0.025171
    2.100000    0.378211    0.966020    2.267432   -0.013090    1.288672    0.059767
    2.200000    0.753288    1.294783    3.699175   -0.086291    1.952017   -0.015876
    2.300000    3.148627    2.131865    5.562876    0.202476    3.070857   -0.121609
    2.400000    5.395890    0.857151    1.498634    0.146519    0.798943   -0.092113
    2.500000    3.437082    0.948924    1.791785    0.076992    1.029186   -0.205807
    2.600000    7.211313    1.379763    1.885414    0.024560    0.945228    0.061027
    2.700000    4.053042    2.169353    3.213356    0.784384    1.170265    0.638936
    2.800000    4.010221    1.667033    3.076576    0.226709    0.636347   -0.028120
    2.900000    2.737957    3.060893    4.629222   -0.327455    1.920267   -0.347556
    3.000000    2.747660    2.937938    4.534384   -0.595810    0.778120    0.354528
    3.100000    3.986994    4.145691    4.090643   -0.732847    0.095226    0.391425
    3.200000    3.458710    5.616421    4.140681   -0.722065   -0.759571    0.502341
    3.300000    4.354331    5.631467    4.717032   -0.408196   -0.384227    0.187966
    3.400000    3.894695    5.183084    4.289469    0.235400   -1.108650   -0.101701
    3.500000    5.871634    6.119318    4.076639    0.104724   -1.160532    0.039706
    3.600000    4.634999    4.649112    4.652564    0.198700    0.380066   -0.089116
    3.700000    4.758980    4.988208    4.071090   -0.278481   -0.275841    0.154288
    3.800000    6.438357    4.942162    5.205345    0.039778   -0.075085   -1.177133
    3.900000    8.334483    5.605830    4.509371    1.087218   -0.161474   -1.056078
    4.000000    7.789162    6.266594    6.552329    0.848017   -0.784723    0.398656
    4.100000    7.839593    5.532145    5.836358   -0.190503    0.245468    0.132159
    4.200000    7.869817    7.038654    7.681645   -1.964623    0.756513    1.517839
    4.300000    9.808580    8.301658    9.355657   -1.456612    1.024694    2.294702
    4.400000    6.540218    5.138923    5.958934   -0.130085    1.024150    0.038213
    4.500000    6.426542    5.844758    7.013682    0.212526    1.069801   -0.213367
    4.600000    6.643775    6.325395    6.745114   -0.466335    0.641813    0.332875
    4.700000    7.443521    7.560603    8.385741   -0.536511   -0.138998   -0.676304
    4.800000    7.511123    7.373201    8.954491    0.101676    0.355525    0.606734
    4.900000    7.226745    7.674429    7.136181    0.417465    0.689599   -0.190685
    5.000000    7.388776    7.653545    6.944252   -0.378487    0.521268    0.569392
    5.100000    7.209937    6.947654    6.365596   -0.508846   -0.379033    0.085761
    5.200000    6.798504    6.518928    5.758619   -0.274061   -0.237999    0.064707
    5.300000    5.346208    5.757157    5.456655   -1.101771   -0.600543    0.379882
    5.400000    4.849868    5.299992    5.547353   -0.621131   -0.028506    0.585939
    5.500000    5.374769    5.336723    4.650001   -0.416635   -0.908196    0.364121
    5.600000    3.885349    4.757129    4.864852   -0.059861    0.005909    0.080771
    5.700000    4.074390    4.367833    3.911145   -0.170483    0.317461   -0.076127
    5.800000    2.909416    3.957724    3.478695    0.041988    0.234046    0.111708
    5.900000    2.578543    2.956661    2.993211    0.237191    0.199076    0.007994
    6.000000    1.930994    2.716103    2.678217    0.455898   -0.079784   -0.176050
    6.100000    2.417165    2.971303    2.653642    0.279866    0.040240   -0.431361
    6.200000    2.183808    2.660602    2.376859    0.402016   -0.194659   -0.364111
    6.300000    2.316384    2.379831    2.266746    0.262150   -0.136140   -0.158283
    6.400000    2.465787    3.041120    2.510193    0.065300   -0.364558   -0.128487
    6.500000    2.746198    2.986178    2.621332    0.482181   -0.046525   -0.066130
    6.600000    2.135638    1.956106    1.973917    0.141486   -0.052404   -0.092812
    6.700000    2.029682    2.459650    1.919938    0.079195   -0.084298   -0.034929
    6.800000    2.858757    2.589927    2.245527    0.180955    0.048057   -0.004163
    6.900000    2.774978    2.910533    2.639775   -0.034369    0.014922   -0.026727
    7.000000    2.528661    3.166864    2.790696    0.071296   -0.278328   -0.209782
    7.100000    2.752589    2.824763    2.889584    0.044183   -0.144112    0.084925
    7.200000    2.766403    3.031811    3.149403    0.198364    0.059623   -0.059707
    7.300000    3.264410    3.547592    3.272938    0.239526    0.264587   -0.088396
    7.400000    3.427280    2.802161    3.597574    0.036405   -0.094043   -0.066416
    7.500000    3.695908    3.308540    4.034305   -0.013776   -0.477993   -0.098623
    7.600000    3.412084    3.999129    3.741567    0.272736   -0.297730   -0.191923
    7.700000    3.989275    4.457968    3.887152   -0.047194   -0.245935   -0.029489
    7.800000    4.847191    4.808500    4.638610   -0.183772   -0.474036   -0.252673
    7.900000    4.312445    4.529995    4.117553    0.138183   -0.230421   -0.209960
    8.000000    4.137547    4.039630    4.350302    0.303694   -0.052869    0.145208
    8.100000    5.162800    4.592229    4.687093   -0.068492   -0.004642    0.125552
    8.200000    4.803352    4.958853    4.850407    0.073089    0.216808   -0.261250
    8.300000    4.694477    4.840357    4.652546    0.153990   -0.084060    0.023713
    8.400000    4.236489    5.073782    4.546658    0.061838   -0.091973   -0.354347
    8.500000    4.767214    4.946903    4.401845   -0.062518   -0.237491   -0.030111
    8.600000    4.723979    5.113038    4.588700    0.088700   -0.505597   -0.127475
    8.700000    4.584653    5.529697    4.697344    0.130273   -0.392379    0.042447
    8.800000    4.643048    5.171807    5.126645    0.105964   -0.251196   -0.111789
    8.900000    4.337555    5.066646    5.319248    0.003787   -0.474033   -0.105577
    9.000000    4.517746    4.731729    4.672552   -0.063639   -0.294867    0.112089
    9.100000    4.903918    4.915584    5.189733    0.120990   -0.038964   -0.273885
    9.200000    4.007536    5.333458    4.794353    0.219774   -0.248681    0.038908
    9.300000    4.609213    5.350385    4.951342   -0.031526   -0.207489    0.018815
    9.400000    4.316705    4.440638    4.587630   -0.088817    0.025566   -0.013626
    9.500000    4.495973    4.567704    4.366366   -0.065694   -0.165590    0.177826
    9.600000    4.300897    5.046363    4.425520    0.111471   -0.032563   -0.116315
    9.700000    4.537494    4.353444    4.320763   -0.174574   -0.191022   -0.216890
    9.800000    4.264573    4.360237    4.254025   -0.005367   -0.014065    0.075678
    9.900000    4.250830    4.272062    4.123991   -0.213664   -0.187570    0.119453
   10.000000    3.699868    3.911420    4.054655   -0.123644   -0.260363    0.105361
   10.100000    3.529880    4.109038    3.747947   -0.060815   -0.224087    0.102814
   10.200000    3.692711    4.060550    3.876922    0.160491   -0.063554   -0.113021
   10.300000    3.601374    3.462692    3.767602    0.058176   -0.093868   -0.110699
   10.400000    3.413279    3.650769    3.648372   -0.014528   -0.062561    0.030160
   10.500000    3.292102    3.363484    3.522895   -0.045093   -0.022434   -0.144826
   10.600000    3.191857    3.323759    3.463868    0.037576    0.059550   -0.113290
   10.700000    3.076653    3.000550    3.092762    0.051744   -0.027976    0.095577
   10.800000    2.836057    2.840323    2.777768    0.132693   -0.107163    0.159826
   10.900000    2.814269    2.798954    2.787845    0.066292   -0.068902    0.002154
   11.000000    2.724811    2.657222    2.517510   -0.056088   -0.031439   -0.020195
   11.100000    2.680061    2.549496    2.565292   -0.077667   -0.022290   -0.067598
   11.200000    2.561333    2.353722    2.305072    0.154528    0.088063    0.038025
   11.300000    2.419033    2.184671    2.243531    0.039275   -0.027101   -0.035509
   11.400000    2.222994    2.299625    2.304787   -0.078981    0.068287   -0.034645
   11.500000    2.196622    2.165204    2.179259    0.020789    0.080257    0.088363
   11.600000    1.995050    2.002102    1.993091   -0.023713    0.130774    0.010752
   11.700000    1.831889    1.808810    1.881173    0.025045    0.135532    0.011621
   11.800000    1.801896    1.665398    1.734772    0.034328    0.081507   -0.067717
   11.900000    1.715002    1.741863    1.756813    0.063285    0.047972   -0.056557
   12.000000    1.697885    1.667615    1.623147    0.087850    0.034612   -0.022741
   12.500000    1.364171    1.299597    1.404744   -0.026499    0.079169   -0.007619
   13.000000    1.096977    1.021298    1.063867   -0.006874    0.007477   -0.013485
   13.500000    0.882673    0.890644    0.898267   -0.012842   -0.018733    0.021026
   14.000000    0.808383    0.778916    0.786399   -0.001567    0.038409    0.036235
   14.500000    0.803129    0.832357    0.847849   -0.025311    0.011787   -0.004012
   15.000000    0.642034    0.664616    0.624854   -0.033201   -0.045162   -0.020166
   15.500000    0.608998    0.566128    0.609736   -0.012773    0.004365   -0.021998
   16.000000    0.575629    0.559775    0.570862    0.014418    0.023471    0.003387
   16.500000    0.444720    0.418454    0.414707   -0.001299   -0.009711    0.007603
   17.000000    0.390982    0.364002    0.353697   -0.000684    0.012652    0.022156
   17.500000    0.345560    0.334340    0.354984    0.005681    0.000132   -0.002938
   18.000000    0.310494    0.281405    0.287870   -0.008308    0.009349   -0.001283
   18.500000    0.264757    0.244172    0.257055    0.002709    0.007802   -0.008727
   19.000000    0.241843    0.237017    0.231638   -0.003048   -0.002530    0.000977
   19.500000    0.210852    0.211345    0.212769   -0.005196   -0.005031    0.002649
   20.000000    0.189491    0.190366    0.190257    0.004192   -0.010835    0.002588
   20.500000    0.179192    0.178953    0.174335    0.002153   -0.001417    0.005531
   21.000000    0.151664    0.156493    0.157571    0.000857   -0.002769    0.004348
   21.500000    0.140057    0.149531    0.136604   -0.002221   -0.007682    0.001813
   22.000000    0.123960    0.123522    0.119391    0.001264   -0.005528   -0.003089
   22.500000    0.105499    0.114512    0.107482    0.001965    0.001196   -0.005407
   23.000000    0.100297    0.102790    0.103690   -0.000654    0.002028    0.000162
   23.500000    0.082438    0.084942    0.088293    0.000684   -0.004784   -0.001353
```

Every transition under 30 eV was moved up by the 0.668 eV that brings the gap to HSE06's, with its dipole kept, and ε₁ was found again. That takes the mean static permittivity from 5.89 to 5.30, with principal values from 4.97 to 5.49.

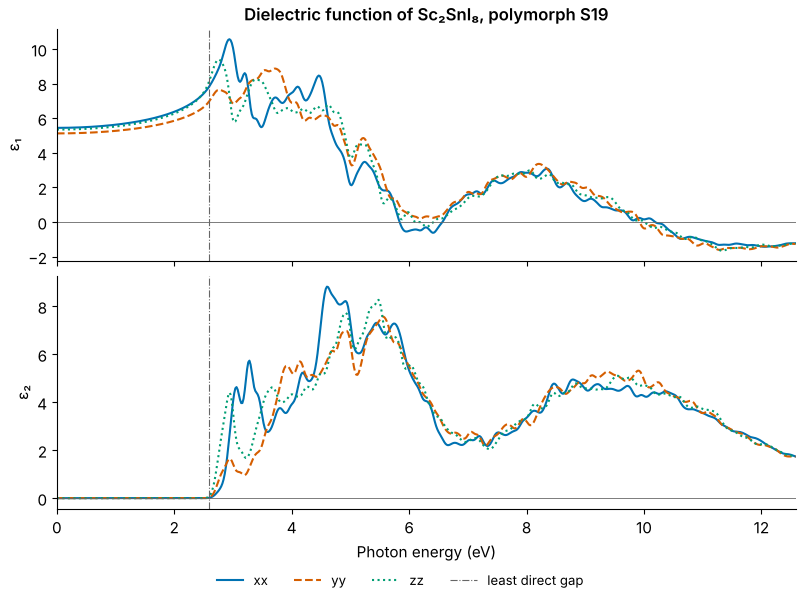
The real (top) and imaginary (bottom) diagonal parts of the dielectric tensor from independent transitions in r²SCAN+rVV10, moved up by 0.67 eV to HSE06's gap, smoothed by 0.05 eV.

The table gives the tensor that results, in the axes above, each value as a mean over 0.02 eV. The complex index is n + ik = √ε, the absorption coefficient is α = 4πk/λ, and the reflectance face on is |(√ε − 1)/(√ε + 1)|². In the table n, k and α are those of the mean of the tensor's diagonal, and R is the mean over its three principal polarisations.

| Energy (eV) | ε₁ xx | ε₁ yy | ε₁ zz | ε₁ xy | ε₁ xz | ε₁ yz | ε₂ xx | ε₂ yy | ε₂ zz | ε₂ xy | ε₂ xz | ε₂ yz | n | k | α (1/µm) | R (%) |
| --- | --- | --- | --- | --- | --- | --- | --- | --- | --- | --- | --- | --- | --- | --- | --- | --- |
| 0.0 | 5.44 | 5.12 | 5.34 | -0.03 | 0.03 | 0.24 | 0.00 | 0.00 | 0.00 | 0.00 | 0.00 | 0.00 | 2.303 | 0.000 | 0.00 | 15.5 |
| 0.5 | 5.49 | 5.16 | 5.39 | -0.03 | 0.03 | 0.24 | 0.00 | 0.00 | 0.00 | 0.00 | 0.00 | 0.00 | 2.311 | 0.000 | 0.00 | 15.7 |
| 1.0 | 5.62 | 5.27 | 5.52 | -0.03 | 0.03 | 0.27 | 0.00 | 0.00 | 0.00 | 0.00 | 0.00 | 0.00 | 2.339 | 0.000 | 0.00 | 16.1 |
| 1.5 | 5.89 | 5.48 | 5.78 | -0.03 | 0.03 | 0.32 | 0.00 | 0.00 | 0.00 | 0.00 | 0.00 | 0.00 | 2.391 | 0.000 | 0.00 | 16.8 |
| 1.6 | 5.96 | 5.54 | 5.85 | -0.03 | 0.03 | 0.33 | 0.00 | 0.00 | 0.00 | 0.00 | 0.00 | 0.00 | 2.405 | 0.000 | 0.00 | 17.0 |
| 1.7 | 6.05 | 5.60 | 5.94 | -0.03 | 0.03 | 0.35 | 0.00 | 0.00 | 0.00 | 0.00 | 0.00 | 0.00 | 2.421 | 0.000 | 0.00 | 17.2 |
| 1.8 | 6.14 | 5.68 | 6.03 | -0.03 | 0.03 | 0.37 | 0.00 | 0.00 | 0.00 | 0.00 | 0.00 | 0.00 | 2.439 | 0.000 | 0.00 | 17.5 |
| 1.9 | 6.25 | 5.76 | 6.14 | -0.03 | 0.03 | 0.40 | 0.00 | 0.00 | 0.00 | 0.00 | 0.00 | 0.00 | 2.459 | 0.000 | 0.00 | 17.8 |
| 2.0 | 6.37 | 5.85 | 6.26 | -0.03 | 0.03 | 0.43 | 0.00 | 0.00 | 0.00 | 0.00 | 0.00 | 0.00 | 2.482 | 0.000 | 0.00 | 18.1 |
| 2.1 | 6.51 | 5.96 | 6.41 | -0.03 | 0.03 | 0.47 | 0.00 | 0.00 | 0.00 | 0.00 | 0.00 | 0.00 | 2.509 | 0.000 | 0.00 | 18.5 |
| 2.2 | 6.68 | 6.08 | 6.59 | -0.03 | 0.03 | 0.52 | 0.00 | 0.00 | 0.00 | 0.00 | 0.00 | 0.00 | 2.539 | 0.000 | 0.00 | 18.9 |
| 2.3 | 6.87 | 6.22 | 6.80 | -0.03 | 0.03 | 0.58 | 0.00 | 0.00 | 0.00 | 0.00 | 0.00 | 0.00 | 2.575 | 0.000 | 0.00 | 19.4 |
| 2.4 | 7.11 | 6.40 | 7.07 | -0.03 | 0.03 | 0.68 | 0.00 | 0.00 | 0.00 | 0.00 | 0.00 | 0.00 | 2.619 | 0.000 | 0.00 | 20.0 |
| 2.5 | 7.41 | 6.63 | 7.46 | -0.04 | 0.03 | 0.82 | 0.00 | 0.00 | 0.00 | 0.00 | 0.00 | 0.00 | 2.676 | 0.000 | 0.00 | 20.7 |
| 2.6 | 7.83 | 6.97 | 8.11 | -0.04 | 0.03 | 1.11 | 0.00 | 0.00 | 0.01 | 0.00 | 0.00 | 0.00 | 2.763 | 0.001 | 0.02 | 21.8 |
| 2.7 | 8.45 | 7.56 | 9.33 | -0.03 | 0.06 | 1.70 | 0.14 | 0.27 | 0.74 | -0.02 | -0.04 | 0.39 | 2.907 | 0.066 | 1.80 | 23.6 |
| 2.8 | 9.17 | 7.62 | 9.36 | -0.02 | 0.02 | 1.59 | 0.42 | 1.08 | 2.47 | -0.03 | 0.07 | 1.44 | 2.961 | 0.224 | 6.35 | 24.7 |
| 2.9 | 10.77 | 7.68 | 8.93 | 0.17 | -0.03 | 1.27 | 1.43 | 1.27 | 3.54 | -0.03 | -0.10 | 1.87 | 3.040 | 0.342 | 10.06 | 26.1 |
| 3.0 | 10.73 | 6.47 | 4.86 | -0.02 | -0.06 | -1.10 | 3.83 | 1.22 | 3.35 | 0.13 | -0.33 | 1.75 | 2.759 | 0.507 | 15.42 | 24.1 |
| 3.1 | 7.26 | 7.24 | 6.72 | -0.15 | 0.12 | -0.22 | 4.13 | 1.19 | 2.04 | 0.03 | -0.11 | 1.13 | 2.698 | 0.454 | 14.27 | 22.8 |
| 3.2 | 9.13 | 7.43 | 6.71 | -0.06 | 0.44 | -0.59 | 3.43 | 0.65 | 1.38 | 0.01 | -0.09 | 0.76 | 2.804 | 0.325 | 10.54 | 23.1 |
| 3.3 | 5.09 | 8.10 | 7.84 | 0.18 | 0.16 | -0.36 | 6.68 | 1.40 | 1.89 | 0.14 | 0.27 | 0.73 | 2.718 | 0.611 | 20.44 | 25.3 |
| 3.4 | 6.71 | 8.12 | 8.20 | -0.47 | 0.02 | -0.29 | 4.67 | 2.04 | 3.14 | 0.39 | 0.03 | 0.96 | 2.831 | 0.580 | 19.97 | 25.1 |
| 3.5 | 5.01 | 8.83 | 8.33 | -0.67 | 0.04 | 0.14 | 3.17 | 2.08 | 3.82 | 0.12 | -0.16 | 1.19 | 2.772 | 0.545 | 19.35 | 23.9 |
| 3.6 | 6.51 | 8.53 | 7.35 | -0.66 | 0.33 | -1.29 | 2.79 | 3.29 | 4.28 | -0.81 | -0.23 | 1.84 | 2.800 | 0.616 | 22.48 | 25.0 |
| 3.7 | 7.35 | 9.15 | 6.54 | -0.07 | 0.47 | -1.70 | 3.23 | 3.72 | 5.06 | -0.32 | 0.60 | 0.61 | 2.858 | 0.700 | 26.27 | 26.0 |
| 3.8 | 6.95 | 9.04 | 6.52 | 0.14 | 0.05 | -1.76 | 3.92 | 4.44 | 3.64 | -0.37 | 0.45 | -0.40 | 2.829 | 0.707 | 27.24 | 25.1 |
| 3.9 | 6.90 | 7.55 | 6.45 | 0.36 | -0.31 | -1.00 | 3.39 | 5.68 | 3.94 | -0.96 | 0.20 | -1.01 | 2.755 | 0.787 | 31.11 | 25.0 |
| 4.0 | 7.15 | 6.53 | 6.29 | 0.70 | -0.12 | -0.55 | 4.20 | 5.20 | 4.44 | 0.05 | 0.37 | -0.37 | 2.716 | 0.849 | 34.43 | 25.2 |
| 4.1 | 8.17 | 7.23 | 6.41 | 0.29 | -0.40 | -0.02 | 4.51 | 5.72 | 4.35 | 0.64 | -0.34 | -0.96 | 2.829 | 0.859 | 35.68 | 26.5 |
| 4.2 | 6.98 | 5.65 | 6.96 | 0.17 | -0.22 | 0.57 | 5.61 | 5.41 | 4.42 | 0.03 | -0.18 | -0.58 | 2.724 | 0.945 | 40.21 | 26.4 |
| 4.3 | 7.30 | 6.37 | 6.21 | 0.09 | 0.05 | 0.06 | 4.90 | 4.94 | 4.65 | 0.45 | -0.16 | 0.17 | 2.723 | 0.887 | 38.67 | 25.6 |
| 4.4 | 8.16 | 5.91 | 6.88 | 0.29 | -0.56 | 0.21 | 5.41 | 4.95 | 4.61 | 0.27 | 0.11 | -0.01 | 2.790 | 0.894 | 39.86 | 26.4 |
| 4.5 | 8.68 | 6.26 | 6.44 | 0.35 | -0.30 | -0.04 | 7.77 | 5.35 | 5.62 | 0.55 | -1.69 | -0.11 | 2.881 | 1.085 | 49.47 | 28.7 |
| 4.6 | 6.29 | 5.99 | 7.08 | -0.42 | 1.28 | -0.02 | 10.09 | 5.75 | 5.14 | 0.93 | -0.67 | -0.42 | 2.825 | 1.238 | 57.70 | 30.2 |
| 4.7 | 5.41 | 5.31 | 6.10 | -1.31 | 0.95 | 0.92 | 8.58 | 7.00 | 6.83 | 0.66 | 0.69 | -0.59 | 2.734 | 1.366 | 65.07 | 31.3 |
| 4.8 | 4.57 | 6.38 | 7.06 | -2.12 | 1.21 | 1.13 | 7.68 | 6.43 | 7.07 | -1.11 | 0.49 | 1.09 | 2.763 | 1.277 | 62.15 | 30.2 |
| 4.9 | 3.81 | 4.60 | 5.02 | 0.21 | 0.33 | 0.05 | 8.00 | 6.32 | 7.55 | -1.38 | 1.77 | 0.74 | 2.553 | 1.428 | 70.90 | 29.9 |
| 5.0 | 0.82 | 2.48 | 2.21 | 1.31 | -1.61 | -0.28 | 6.86 | 6.48 | 6.72 | -0.45 | 0.93 | 0.26 | 2.095 | 1.597 | 80.93 | 31.9 |
| 5.1 | 2.68 | 3.89 | 4.76 | 0.33 | -0.62 | 0.02 | 5.79 | 4.60 | 6.03 | -0.11 | -0.05 | 1.08 | 2.283 | 1.199 | 61.96 | 25.4 |
| 5.2 | 3.36 | 4.94 | 4.43 | 0.02 | 0.26 | -0.64 | 5.48 | 5.45 | 6.35 | 0.23 | -0.08 | 0.47 | 2.387 | 1.207 | 63.59 | 26.4 |
| 5.3 | 2.91 | 4.14 | 4.61 | 0.07 | -0.70 | -0.79 | 6.95 | 7.11 | 7.78 | -0.35 | -0.25 | 0.89 | 2.464 | 1.477 | 79.35 | 30.7 |
| 5.4 | 3.05 | 3.98 | 3.02 | 0.04 | 0.79 | -0.38 | 7.12 | 6.93 | 7.51 | -0.07 | -0.03 | 0.32 | 2.375 | 1.513 | 82.82 | 30.8 |
| 5.5 | 1.77 | 3.47 | 1.49 | 0.28 | 0.03 | -0.32 | 6.99 | 7.05 | 9.03 | 0.67 | 1.12 | 0.21 | 2.264 | 1.698 | 94.65 | 33.0 |
| 5.6 | 1.83 | 2.24 | 1.20 | -0.95 | 0.07 | -0.79 | 6.43 | 7.29 | 6.19 | -0.21 | -0.02 | 0.16 | 2.076 | 1.598 | 90.70 | 31.3 |
| 5.7 | 1.54 | 0.79 | 1.20 | -0.04 | -0.45 | -0.91 | 6.96 | 6.30 | 6.94 | -0.24 | 0.24 | 0.18 | 2.001 | 1.682 | 97.18 | 32.6 |
| 5.8 | 0.50 | 1.25 | 1.02 | -0.10 | -0.20 | -0.54 | 7.26 | 6.74 | 7.00 | -0.12 | 0.35 | -0.27 | 1.998 | 1.752 | 102.97 | 33.8 |
| 5.9 | -0.53 | 0.57 | 0.02 | -0.69 | 0.07 | -0.75 | 6.26 | 5.74 | 5.21 | -0.80 | -0.10 | -0.54 | 1.697 | 1.690 | 101.09 | 33.7 |
| 6.0 | -0.51 | 0.27 | 0.70 | 0.43 | -0.12 | -0.08 | 5.26 | 5.59 | 5.89 | -0.95 | 0.34 | -0.31 | 1.694 | 1.647 | 100.15 | 31.9 |
| 6.1 | -0.44 | 0.32 | -0.25 | 0.47 | -0.34 | -0.68 | 4.66 | 4.84 | 5.37 | -0.63 | 0.51 | -0.48 | 1.555 | 1.594 | 98.58 | 31.5 |
| 6.2 | -0.95 | -0.09 | 0.17 | 0.67 | -0.45 | 0.25 | 4.26 | 4.25 | 4.84 | -0.22 | 0.32 | -0.47 | 1.444 | 1.541 | 96.86 | 30.9 |
| 6.3 | -0.25 | 0.22 | -0.59 | 0.55 | -0.46 | 0.28 | 4.26 | 4.04 | 4.10 | -0.41 | 0.13 | -0.02 | 1.402 | 1.474 | 94.12 | 29.5 |
| 6.4 | -1.01 | -0.07 | -0.22 | 0.53 | -0.27 | -0.07 | 3.78 | 3.90 | 3.76 | -0.25 | -0.01 | 0.37 | 1.304 | 1.461 | 94.75 | 30.0 |
| 6.5 | -0.17 | 0.37 | 0.47 | 0.59 | -0.42 | -0.25 | 2.76 | 3.42 | 3.24 | -0.10 | 0.02 | 0.07 | 1.298 | 1.209 | 79.65 | 23.8 |
| 6.6 | 0.07 | 0.56 | 0.30 | 0.63 | -0.34 | -0.32 | 2.22 | 2.71 | 2.79 | 0.25 | 0.01 | 0.30 | 1.205 | 1.067 | 71.38 | 21.1 |
| 6.7 | 0.82 | 0.94 | 0.46 | 0.20 | -0.37 | -0.41 | 2.38 | 2.54 | 2.79 | 0.41 | -0.14 | -0.21 | 1.306 | 0.983 | 66.78 | 17.5 |
| 6.8 | 1.02 | 1.13 | 0.78 | 0.22 | -0.10 | -0.36 | 2.32 | 2.69 | 2.69 | 0.18 | -0.26 | -0.06 | 1.365 | 0.941 | 64.87 | 16.0 |
| 6.9 | 1.29 | 1.18 | 1.01 | 0.17 | 0.01 | -0.31 | 2.16 | 2.54 | 2.42 | 0.35 | -0.17 | -0.22 | 1.378 | 0.860 | 60.14 | 13.9 |
| 7.0 | 1.69 | 2.01 | 1.45 | 0.08 | -0.10 | -0.29 | 2.44 | 2.52 | 2.25 | 0.22 | -0.26 | -0.17 | 1.529 | 0.786 | 55.77 | 12.8 |
| 7.1 | 1.64 | 1.40 | 1.53 | 0.26 | 0.02 | 0.03 | 2.20 | 2.48 | 2.46 | 0.17 | -0.14 | -0.24 | 1.475 | 0.807 | 58.07 | 13.0 |
| 7.2 | 1.70 | 1.45 | 1.45 | -0.07 | -0.03 | -0.10 | 2.80 | 2.79 | 2.40 | 0.27 | 0.04 | -0.09 | 1.518 | 0.877 | 64.03 | 14.6 |
| 7.3 | 1.82 | 2.13 | 1.82 | 0.01 | -0.02 | -0.09 | 2.01 | 1.96 | 2.11 | 0.15 | -0.11 | -0.02 | 1.537 | 0.659 | 48.79 | 10.5 |
| 7.4 | 2.48 | 2.45 | 2.28 | 0.02 | 0.02 | -0.08 | 2.19 | 2.51 | 1.90 | 0.04 | 0.03 | -0.13 | 1.682 | 0.654 | 49.02 | 11.7 |
| 7.5 | 2.19 | 2.54 | 2.60 | -0.13 | -0.11 | -0.09 | 2.84 | 2.60 | 2.43 | 0.08 | -0.09 | 0.22 | 1.736 | 0.755 | 57.40 | 13.9 |
| 7.6 | 2.19 | 2.65 | 2.70 | 0.03 | -0.15 | -0.38 | 2.64 | 3.06 | 2.86 | -0.15 | -0.09 | 0.03 | 1.778 | 0.803 | 61.83 | 15.0 |
| 7.7 | 2.57 | 2.47 | 2.67 | 0.05 | 0.11 | -0.17 | 2.74 | 3.22 | 2.79 | -0.04 | -0.02 | -0.29 | 1.798 | 0.812 | 63.34 | 15.2 |
| 7.8 | 2.59 | 2.60 | 2.82 | 0.25 | -0.07 | 0.04 | 2.88 | 2.77 | 3.15 | 0.13 | 0.13 | -0.09 | 1.822 | 0.805 | 63.64 | 15.4 |
| 7.9 | 3.11 | 2.98 | 2.82 | 0.01 | -0.12 | 0.01 | 3.09 | 3.21 | 3.24 | 0.12 | -0.09 | 0.26 | 1.913 | 0.831 | 66.51 | 16.6 |
| 8.0 | 2.89 | 2.41 | 2.85 | -0.02 | -0.07 | -0.47 | 3.18 | 3.16 | 3.16 | 0.20 | -0.19 | 0.10 | 1.856 | 0.853 | 69.20 | 16.6 |
| 8.1 | 2.79 | 3.10 | 3.01 | -0.04 | -0.11 | -0.45 | 3.83 | 3.02 | 4.04 | 0.02 | -0.13 | -0.19 | 1.956 | 0.928 | 76.21 | 18.5 |
| 8.2 | 2.53 | 3.44 | 2.36 | 0.14 | -0.09 | -0.19 | 3.70 | 3.72 | 3.75 | 0.05 | -0.02 | -0.48 | 1.926 | 0.967 | 80.36 | 18.9 |
| 8.3 | 3.10 | 3.22 | 2.55 | -0.10 | 0.00 | -0.12 | 3.89 | 4.25 | 3.82 | 0.29 | -0.17 | -0.27 | 1.989 | 1.002 | 84.26 | 19.9 |
| 8.4 | 3.29 | 2.88 | 2.99 | -0.25 | -0.04 | -0.13 | 4.65 | 4.59 | 4.11 | -0.25 | -0.08 | -0.08 | 2.056 | 1.083 | 92.19 | 21.7 |
| 8.5 | 2.15 | 2.48 | 2.07 | 0.34 | 0.03 | 0.07 | 4.84 | 4.65 | 4.34 | -0.01 | -0.21 | -0.32 | 1.918 | 1.202 | 103.56 | 23.0 |
| 8.6 | 2.05 | 2.13 | 2.50 | 0.31 | 0.17 | 0.10 | 4.26 | 4.61 | 4.42 | 0.27 | -0.30 | -0.16 | 1.896 | 1.169 | 101.87 | 22.3 |
| 8.7 | 2.58 | 2.58 | 2.18 | -0.25 | 0.09 | 0.14 | 4.67 | 4.29 | 4.34 | 0.11 | 0.37 | 0.11 | 1.937 | 1.143 | 100.81 | 22.0 |
| 8.8 | 1.69 | 2.27 | 2.14 | 0.13 | -0.29 | 0.14 | 4.98 | 4.49 | 4.94 | 0.10 | -0.12 | 0.10 | 1.904 | 1.262 | 112.52 | 24.1 |
| 8.9 | 1.39 | 1.97 | 1.48 | 0.04 | 0.09 | -0.34 | 4.90 | 5.02 | 4.66 | 0.05 | -0.17 | 0.21 | 1.835 | 1.325 | 119.52 | 25.1 |
| 9.0 | 1.11 | 1.99 | 1.50 | -0.07 | -0.12 | -0.24 | 4.49 | 4.58 | 4.55 | 0.14 | -0.07 | -0.05 | 1.779 | 1.277 | 116.44 | 24.0 |
| 9.1 | 1.47 | 1.77 | 1.38 | -0.15 | 0.19 | -0.37 | 4.63 | 5.31 | 4.63 | -0.05 | -0.23 | -0.18 | 1.822 | 1.333 | 122.93 | 25.2 |
| 9.2 | 1.23 | 1.57 | 1.51 | 0.12 | 0.05 | -0.36 | 4.64 | 4.81 | 4.43 | 0.08 | 0.03 | -0.27 | 1.772 | 1.305 | 121.72 | 24.6 |
| 9.3 | 0.80 | 1.45 | 1.29 | -0.17 | 0.09 | -0.05 | 4.44 | 5.05 | 4.44 | -0.09 | -0.10 | -0.56 | 1.728 | 1.344 | 126.68 | 25.2 |
| 9.4 | 0.78 | 0.95 | 1.45 | 0.02 | 0.02 | 0.16 | 4.63 | 5.28 | 4.69 | 0.21 | 0.00 | -0.15 | 1.738 | 1.400 | 133.42 | 26.5 |
| 9.5 | 0.63 | 0.79 | 1.13 | -0.14 | 0.10 | -0.16 | 4.59 | 5.11 | 5.10 | 0.04 | -0.11 | -0.20 | 1.712 | 1.442 | 138.82 | 27.4 |
| 9.6 | 0.70 | 0.54 | 0.58 | -0.12 | 0.18 | 0.02 | 4.50 | 5.09 | 5.07 | -0.20 | 0.15 | -0.56 | 1.663 | 1.469 | 142.98 | 28.0 |
| 9.7 | 0.57 | 0.65 | 0.73 | 0.17 | -0.08 | 0.29 | 4.75 | 4.83 | 5.02 | 0.04 | 0.13 | -0.15 | 1.668 | 1.459 | 143.47 | 27.9 |
| 9.8 | -0.11 | 0.65 | 0.16 | 0.00 | 0.11 | -0.02 | 4.46 | 4.88 | 4.98 | 0.09 | -0.17 | -0.11 | 1.583 | 1.508 | 149.77 | 29.3 |
| 9.9 | 0.40 | 0.23 | 0.03 | -0.10 | 0.11 | 0.12 | 4.16 | 5.43 | 4.51 | 0.23 | 0.12 | -0.29 | 1.569 | 1.497 | 150.23 | 28.9 |
| 10.0 | -0.01 | -0.58 | -0.05 | -0.12 | -0.01 | 0.24 | 4.19 | 4.92 | 4.86 | -0.02 | 0.04 | -0.13 | 1.491 | 1.561 | 158.17 | 30.9 |
| 10.1 | 0.27 | -0.10 | -0.19 | -0.08 | 0.10 | -0.02 | 4.30 | 4.64 | 4.72 | -0.04 | 0.05 | 0.02 | 1.508 | 1.510 | 154.55 | 29.6 |
| 10.2 | -0.14 | -0.15 | -0.41 | 0.01 | -0.15 | 0.07 | 4.48 | 4.82 | 4.18 | -0.08 | 0.16 | -0.04 | 1.461 | 1.538 | 159.04 | 30.6 |
| 10.3 | -0.02 | -0.88 | -0.28 | -0.14 | -0.11 | -0.05 | 4.35 | 4.72 | 4.43 | -0.03 | -0.17 | -0.08 | 1.436 | 1.567 | 163.63 | 31.6 |
| 10.4 | -0.44 | -0.73 | -0.47 | -0.02 | 0.15 | 0.12 | 4.51 | 4.35 | 4.37 | -0.07 | -0.23 | -0.14 | 1.396 | 1.579 | 166.45 | 32.2 |
| 10.5 | -0.60 | -0.89 | -0.62 | -0.11 | 0.12 | -0.02 | 4.35 | 4.17 | 4.21 | -0.05 | 0.10 | -0.05 | 1.341 | 1.582 | 168.32 | 32.9 |
| 10.6 | -1.02 | -0.98 | -0.62 | 0.04 | 0.02 | -0.01 | 4.15 | 4.27 | 4.35 | -0.18 | 0.12 | -0.24 | 1.318 | 1.615 | 173.55 | 34.0 |
| 10.7 | -0.83 | -0.92 | -1.01 | 0.08 | -0.12 | 0.13 | 3.72 | 4.00 | 3.84 | -0.12 | 0.03 | -0.26 | 1.234 | 1.562 | 169.38 | 33.5 |
| 10.8 | -0.75 | -1.12 | -0.89 | 0.22 | -0.13 | 0.31 | 3.74 | 4.19 | 3.70 | 0.13 | 0.04 | -0.10 | 1.238 | 1.566 | 171.47 | 33.6 |
| 10.9 | -0.96 | -1.47 | -0.93 | -0.05 | -0.03 | 0.15 | 3.61 | 3.76 | 3.88 | 0.15 | -0.09 | -0.07 | 1.183 | 1.586 | 175.27 | 35.0 |
| 11.0 | -1.04 | -1.18 | -1.07 | -0.10 | 0.10 | 0.16 | 3.58 | 3.50 | 3.69 | -0.06 | 0.03 | -0.06 | 1.153 | 1.557 | 173.55 | 34.7 |
| 11.1 | -1.09 | -1.36 | -1.16 | -0.01 | -0.08 | 0.12 | 3.43 | 3.71 | 3.74 | -0.07 | -0.04 | -0.01 | 1.145 | 1.585 | 178.37 | 35.6 |
| 11.2 | -1.18 | -1.43 | -1.33 | 0.06 | 0.04 | 0.17 | 3.40 | 3.52 | 3.67 | -0.11 | -0.13 | 0.05 | 1.107 | 1.593 | 180.88 | 36.6 |
| 11.3 | -1.34 | -1.68 | -1.69 | 0.08 | 0.18 | 0.07 | 3.03 | 3.06 | 3.30 | 0.09 | -0.05 | 0.07 | 0.983 | 1.592 | 182.32 | 39.2 |
| 11.4 | -1.31 | -1.46 | -1.62 | 0.05 | 0.08 | 0.01 | 2.96 | 2.94 | 2.85 | 0.02 | 0.09 | -0.08 | 0.949 | 1.537 | 177.58 | 38.4 |
| 11.5 | -1.32 | -1.52 | -1.47 | -0.07 | -0.04 | 0.13 | 2.77 | 2.85 | 2.83 | 0.08 | 0.13 | -0.03 | 0.929 | 1.516 | 176.65 | 38.2 |
| 11.6 | -1.25 | -1.51 | -1.52 | -0.07 | -0.06 | 0.15 | 2.79 | 2.73 | 2.70 | 0.01 | 0.02 | -0.04 | 0.911 | 1.503 | 176.71 | 38.3 |
| 11.7 | -1.31 | -1.52 | -1.42 | -0.01 | -0.06 | 0.13 | 2.72 | 2.72 | 2.51 | -0.08 | -0.08 | -0.07 | 0.891 | 1.487 | 176.36 | 38.4 |
| 11.8 | -1.36 | -1.59 | -1.50 | 0.13 | 0.05 | 0.17 | 2.52 | 2.48 | 2.49 | 0.04 | -0.07 | -0.05 | 0.843 | 1.481 | 177.14 | 39.7 |
| 11.9 | -1.37 | -1.52 | -1.42 | -0.07 | -0.01 | 0.11 | 2.54 | 2.25 | 2.23 | 0.08 | 0.00 | 0.10 | 0.809 | 1.446 | 174.39 | 39.8 |
| 12.0 | -1.40 | -1.36 | -1.28 | -0.09 | 0.03 | 0.13 | 2.39 | 2.20 | 2.24 | 0.01 | 0.02 | 0.01 | 0.805 | 1.413 | 171.83 | 38.7 |
| 12.1 | -1.41 | -1.49 | -1.38 | 0.01 | 0.04 | 0.12 | 2.16 | 2.16 | 2.23 | -0.06 | -0.02 | 0.05 | 0.769 | 1.421 | 174.21 | 40.3 |
| 12.2 | -1.43 | -1.42 | -1.43 | -0.01 | -0.03 | 0.14 | 2.06 | 2.16 | 2.09 | -0.01 | 0.08 | 0.11 | 0.746 | 1.408 | 174.09 | 40.8 |
| 12.3 | -1.34 | -1.48 | -1.35 | 0.06 | -0.03 | 0.07 | 1.96 | 1.90 | 1.98 | 0.00 | -0.01 | 0.15 | 0.708 | 1.376 | 171.49 | 41.2 |
| 12.4 | -1.23 | -1.37 | -1.33 | 0.02 | -0.06 | -0.02 | 1.83 | 1.76 | 1.83 | 0.00 | -0.01 | 0.08 | 0.678 | 1.329 | 167.05 | 40.8 |
| 12.5 | -1.22 | -1.21 | -1.22 | 0.02 | -0.01 | -0.02 | 1.84 | 1.77 | 1.79 | 0.01 | -0.06 | 0.06 | 0.691 | 1.301 | 164.86 | 39.3 |
| 13.0 | -1.14 | -1.10 | -1.03 | -0.07 | -0.01 | 0.08 | 1.46 | 1.39 | 1.55 | -0.02 | -0.03 | 0.11 | 0.607 | 1.209 | 159.24 | 40.1 |
| 13.5 | -0.88 | -0.96 | -0.94 | 0.00 | -0.02 | -0.05 | 1.23 | 1.17 | 1.18 | -0.03 | 0.02 | -0.02 | 0.540 | 1.104 | 151.03 | 39.9 |
| 14.0 | -0.75 | -0.66 | -0.75 | 0.01 | 0.02 | 0.01 | 1.02 | 0.99 | 0.98 | -0.01 | 0.01 | 0.02 | 0.505 | 0.989 | 140.29 | 37.7 |
| 14.5 | -0.57 | -0.59 | -0.61 | -0.02 | 0.02 | -0.02 | 0.75 | 0.79 | 0.82 | 0.02 | 0.01 | -0.02 | 0.444 | 0.885 | 130.08 | 38.1 |
| 15.0 | -0.37 | -0.42 | -0.36 | 0.02 | 0.00 | 0.03 | 0.80 | 0.83 | 0.79 | 0.07 | 0.00 | -0.03 | 0.505 | 0.800 | 121.57 | 30.5 |
| 15.5 | -0.48 | -0.46 | -0.46 | -0.02 | -0.02 | -0.01 | 0.75 | 0.75 | 0.69 | 0.01 | 0.02 | -0.01 | 0.447 | 0.817 | 128.29 | 35.3 |
| 16.0 | -0.32 | -0.35 | -0.31 | -0.01 | -0.01 | 0.03 | 0.59 | 0.59 | 0.63 | -0.01 | 0.00 | -0.01 | 0.425 | 0.712 | 115.39 | 33.0 |
| 16.5 | -0.22 | -0.23 | -0.24 | 0.02 | 0.01 | 0.01 | 0.57 | 0.55 | 0.59 | 0.02 | -0.01 | 0.02 | 0.438 | 0.650 | 108.77 | 29.7 |
| 17.0 | -0.18 | -0.20 | -0.24 | 0.00 | -0.01 | -0.01 | 0.48 | 0.47 | 0.46 | -0.01 | 0.00 | 0.01 | 0.393 | 0.602 | 103.69 | 31.7 |
| 17.5 | -0.09 | -0.12 | -0.11 | 0.01 | 0.01 | 0.00 | 0.43 | 0.41 | 0.42 | -0.01 | 0.01 | 0.01 | 0.402 | 0.521 | 92.38 | 28.1 |
| 18.0 | -0.05 | -0.04 | -0.03 | 0.00 | 0.01 | 0.00 | 0.37 | 0.34 | 0.37 | 0.01 | -0.01 | -0.01 | 0.402 | 0.447 | 81.60 | 25.8 |
| 18.5 | 0.04 | 0.02 | 0.01 | -0.01 | -0.01 | 0.01 | 0.31 | 0.30 | 0.31 | -0.01 | 0.01 | 0.02 | 0.407 | 0.378 | 70.94 | 23.4 |
| 19.0 | 0.08 | 0.09 | 0.08 | 0.01 | -0.01 | 0.00 | 0.27 | 0.27 | 0.27 | 0.00 | 0.00 | 0.01 | 0.428 | 0.315 | 60.63 | 19.9 |
| 19.5 | 0.14 | 0.16 | 0.14 | 0.00 | 0.00 | -0.01 | 0.26 | 0.25 | 0.25 | 0.01 | 0.00 | 0.00 | 0.471 | 0.270 | 53.33 | 15.8 |
| 20.0 | 0.18 | 0.19 | 0.20 | 0.00 | 0.01 | 0.00 | 0.23 | 0.21 | 0.21 | 0.00 | 0.00 | 0.00 | 0.489 | 0.223 | 45.24 | 13.7 |
| 20.5 | 0.23 | 0.23 | 0.23 | 0.00 | 0.00 | -0.01 | 0.19 | 0.20 | 0.20 | 0.00 | 0.00 | 0.00 | 0.516 | 0.190 | 39.51 | 11.6 |
| 21.0 | 0.28 | 0.29 | 0.28 | 0.00 | 0.00 | 0.00 | 0.17 | 0.18 | 0.19 | 0.00 | 0.00 | 0.00 | 0.555 | 0.161 | 34.37 | 9.2 |
| 21.5 | 0.30 | 0.31 | 0.31 | 0.00 | 0.00 | 0.00 | 0.16 | 0.17 | 0.16 | 0.00 | 0.00 | 0.00 | 0.574 | 0.141 | 30.75 | 8.1 |
| 22.0 | 0.34 | 0.34 | 0.34 | 0.00 | 0.00 | 0.00 | 0.15 | 0.15 | 0.14 | 0.00 | 0.00 | -0.01 | 0.597 | 0.123 | 27.44 | 6.9 |
| 22.5 | 0.36 | 0.37 | 0.37 | 0.00 | 0.00 | 0.00 | 0.14 | 0.14 | 0.13 | 0.00 | 0.00 | 0.00 | 0.618 | 0.110 | 25.15 | 6.0 |
| 23.0 | 0.41 | 0.41 | 0.41 | 0.00 | 0.00 | 0.00 | 0.11 | 0.12 | 0.11 | 0.00 | 0.00 | 0.00 | 0.645 | 0.089 | 20.83 | 4.9 |
| 23.5 | 0.44 | 0.44 | 0.44 | 0.00 | 0.00 | 0.00 | 0.10 | 0.11 | 0.11 | 0.00 | 0.00 | 0.00 | 0.666 | 0.079 | 18.80 | 4.2 |
| 24.0 | 0.46 | 0.46 | 0.47 | 0.00 | 0.00 | 0.00 | 0.09 | 0.10 | 0.10 | 0.00 | 0.00 | 0.00 | 0.684 | 0.068 | 16.65 | 3.7 |

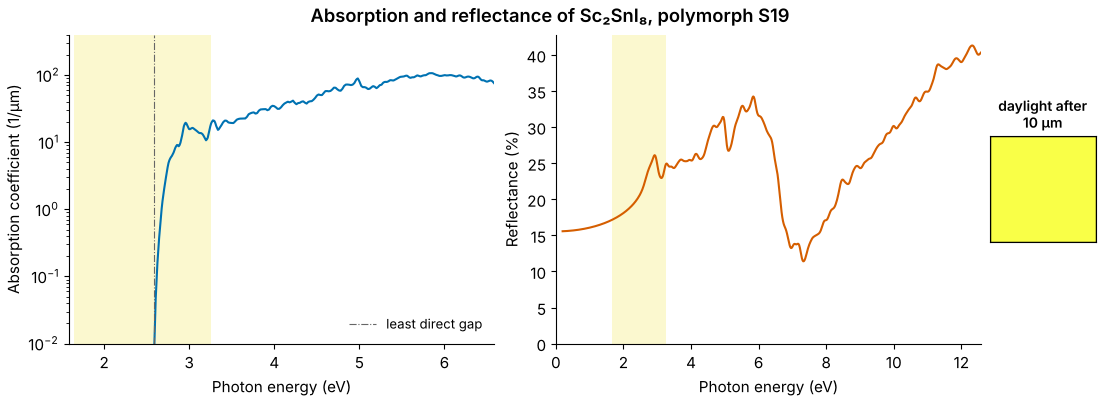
The absorption coefficient of the mean permittivity (left), and the reflectance face on as a mean over polarisations, smoothed by 0.05 eV (middle), moved up by 0.67 eV to HSE06's gap. Yellow marks the visible range. The square is the colour of daylight after 10 µm of the crystal, with no loss to reflection.

Daylight that has passed 10 µm of the crystal has the CIELAB coordinates L* 99, a* -27, b* 83, which is yellow. With no shift it has L* 21, a* 64, b* 36, which is dark red. Daylight and the eye are the CIE's standards, D65 and the observer of 1931.

These are the most prominent peaks of the mean ε₂ between bands below 13 eV, after smoothing by 0.1 eV. The shares are those of the transitions within 0.25 eV of each, by the shells on which they start and end.

| Energy (eV) | ε₂ | Largest shares |
| --- | --- | --- |
| 4.88 | 7.29 | I p → Sc d 51%, I p → Sn p 17% and I p → I p 15% |
| 5.46 | 7.40 | I p → Sc d 51%, I p → Sn p 19% and I p → I p 16% |
| 9.52 | 4.87 | I p → I d 36%, I p → I p 19% and I p → Sc d 11% |

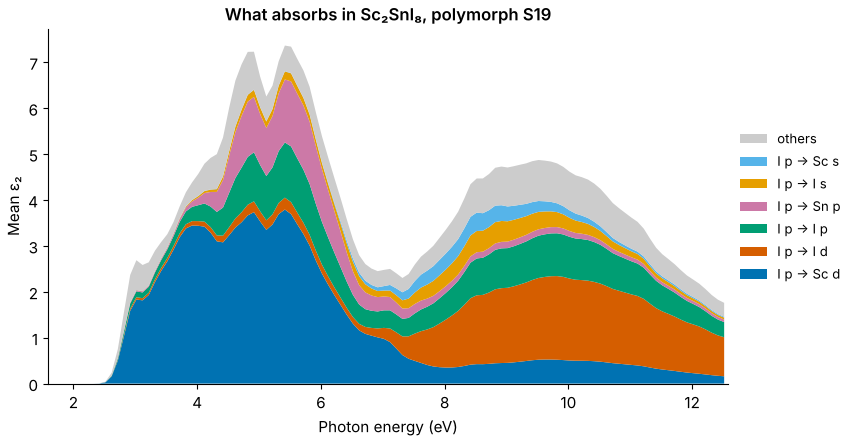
The mean ε₂, moved up by 0.67 eV to HSE06's gap, smoothed by 0.1 eV and split by the shells on which its transitions start and end. The shares are those at the coarser mesh's points, by the states' weights in the atoms' spheres.

#### Energy loss and films

A fast electron loses energy in proportion to −Im(1/ε), which peaks at a plasmon, where ε₁ passes through zero. A peak at which ε₁ stays far from zero comes from transitions between bands, and the main plasmon can lie above the range shown. Local fields, which are left out, move such peaks, and transitions above 30 eV count here only by their static part.

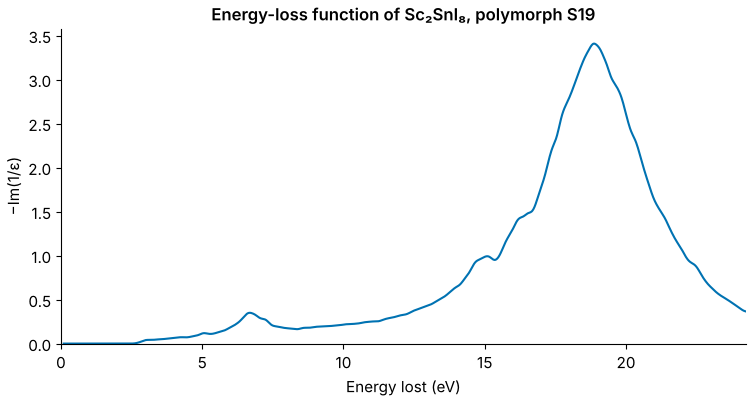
The loss function of the mean permittivity, as fast electrons would see it at small angles, moved up by 0.67 eV to HSE06's gap, smoothed by 0.1 eV.

| Peak (eV) | −Im(1/ε) | ε₁ there | ε₂ there |
| --- | --- | --- | --- |
| 18.86 | 3.41 | 0.07 | 0.27 |

A free-standing film of thickness d passes the share |(1 − r²) e^(iδ) / (1 − r² e^(2iδ))|² of the light, with r = (√ε − 1)/(√ε + 1) and δ = 2π √ε d/λ. The table gives it in %, for the mean permittivity.

| Wavelength (nm) | 50 nm | 200 nm | 1000 nm |
| --- | --- | --- | --- |
| 193 | 1.5 | 0.0 | 0.0 |
| 248 | 1.3 | 0.0 | 0.0 |
| 355 | 24.9 | 1.3 | 0.0 |
| 405 | 26.9 | 2.7 | 0.0 |
| 486 | 42.9 | 61.7 | 73.4 |
| 589 | 48.6 | 58.3 | 47.4 |
| 656 | 52.7 | 48.8 | 48.8 |
| 1064 | 72.4 | 89.5 | 53.3 |
| 1550 | 84.4 | 55.2 | 100.0 |
| 2500 | 93.3 | 57.4 | 84.5 |

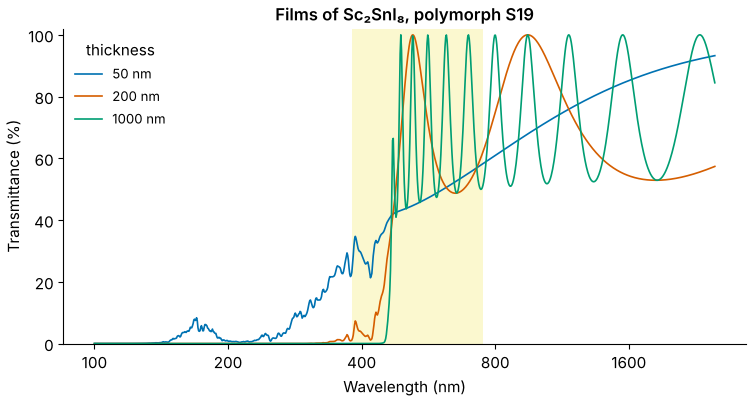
The transmittance of free-standing films of fine grains, with their interference fringes, moved up by 0.67 eV to HSE06's gap. Yellow marks the visible range.

#### Refractive index

Under the gap the principal indices are the roots of the tensor's eigenvalues, and the birefringence is the greatest less the least. The lattice's part, which lowers the index in the infrared, is left out.

| Wavelength (nm) | Least | Middle | Greatest | Mean | Birefringence |
| --- | --- | --- | --- | --- | --- |
| 589 | 2.380 | 2.554 | 2.591 | 2.508 | 0.210 |
| 656 | 2.345 | 2.498 | 2.525 | 2.456 | 0.180 |
| 1064 | 2.269 | 2.387 | 2.401 | 2.352 | 0.133 |
| 1550 | 2.247 | 2.358 | 2.370 | 2.325 | 0.123 |
| 2500 | 2.236 | 2.342 | 2.354 | 2.311 | 0.118 |
| 5000 | 2.231 | 2.336 | 2.346 | 2.304 | 0.116 |

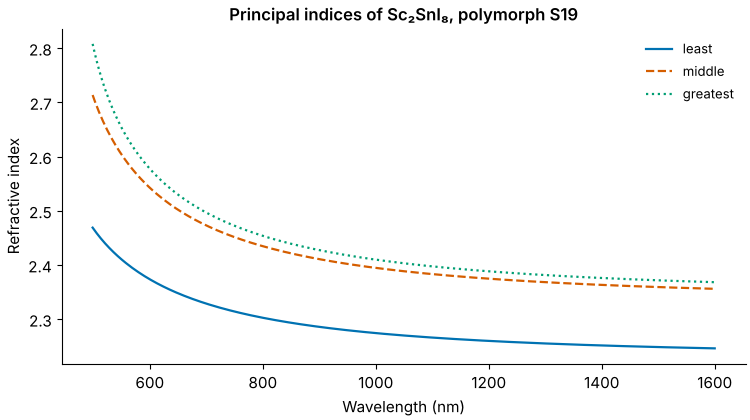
The three principal refractive indices where the crystal doesn't absorb by direct transitions, moved up by 0.67 eV to HSE06's gap. The lattice's part is left out.

Up to 1.94 eV the mean permittivity fits Sellmeier's form n² = 3.0051 + 2.2984 λ²/(λ² − 0.10421), with λ in µm, and misses by 4.8e-04 as a root mean square. From it come the group index, n − λ dn/dλ, and the dispersion of the group velocity, λ³/(2πc²) d²n/dλ². The lattice's part, which turns the dispersion negative in the infrared, is left out.

| Wavelength (nm) | Index | Group index | Dispersion (fs²/mm) |
| --- | --- | --- | --- |
| 656 | 2.457 | 2.852 | 1886 |
| 1064 | 2.353 | 2.462 | 690 |
| 1550 | 2.325 | 2.372 | 406 |
| 2500 | 2.311 | 2.329 | 232 |

#### Excitons

The gap is indirect, so this is the exciton between the two band edges, and not the one that light makes directly. The band structure's run gave the edges' curvatures along x, y and z, as inverse masses in units of the free electron's: 0.441, 0.756, 1.879 for holes and 0.388, 0.094, 0.037 for electrons. Their means are 1.025 and 0.173, so the reduced mass is μ = 1/(1.025 + 0.173) = 0.834. With the electronic permittivity ε = 5.30, the hydrogen model binds an exciton by 13.606 eV × μ/ε² = 404 meV, at a radius of 0.529 Å × ε/μ = 3.4 Å. That radius is under 8 Å, the least at which the model is trusted here, so the number only says that the exciton is tightly bound.

#### As a solar absorber

A film of thickness d with a mirror behind it absorbs the share 1 − exp(−2αd) of each energy in the standard spectrum AM1.5G (ASTM G173, 1000 W/m²), which gives its short-circuit current J. Its dark current is taken as the emission of a perfect absorber with its gap of 2.4979 eV, without spin–orbit coupling, at 300 K: J₀ = 2πq (kT)³ (x² + 2x + 2) exp(−x)/(h³c²) = 2.84e-36 mA/cm², with q the electron's charge and x the gap over kT. So a weak edge lowers the current, and isn't allowed to raise the open-circuit voltage, V = kT ln(J/J₀ + 1)/q. The efficiency is the greatest power on the diode's curve, J × V × the fill factor, over the sunlight's. All the sunlight above the gap would give 6.2 mA/cm² and 12.6%, which is Shockley and Queisser's limit. Defects, reflection and transport are left out.

| Thickness (nm) | J (mA/cm²) | Share of the light above the gap (%) | V (V) | Fill factor | Efficiency (%) |
| --- | --- | --- | --- | --- | --- |
| 50 | 2.72 | 44 | 2.142 | 0.935 | 5.4 |
| 100 | 3.48 | 56 | 2.148 | 0.935 | 7.0 |
| 200 | 3.97 | 64 | 2.152 | 0.936 | 8.0 |
| 500 | 4.36 | 70 | 2.154 | 0.936 | 8.8 |
| 1000 | 4.56 | 73 | 2.155 | 0.936 | 9.2 |
| 2000 | 4.73 | 76 | 2.156 | 0.936 | 9.5 |
| 5000 | 4.90 | 79 | 2.157 | 0.936 | 9.9 |

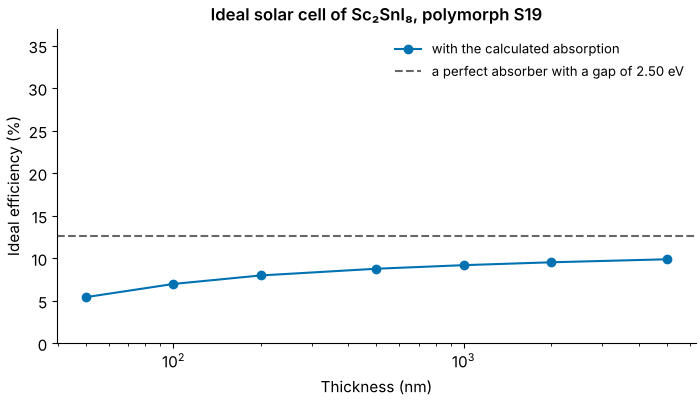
An ideal solar cell's efficiency against the film's thickness, with two passes of the light and a perfect absorber's dark current.

#### Error bars

Each value was found again from the coarser mesh's spectrum, and with the gap raised by its own error bar. Its error bar is the root of the sum of the two changes' squares. That covers the sampling of the Brillouin zone alone. The last column has each value with r²SCAN+rVV10's own gap, and so shows how much it hangs on the functional. Neither covers excitons, local fields or the lattice's motion.

|  | Finer mesh | Coarser mesh | Gap raised by its error bar | ± | With no shift |
| --- | --- | --- | --- | --- | --- |
| Mean electronic permittivity after the shift | 5.303 | 5.405 | 5.267 | 0.108 | 5.894 |
| Least principal permittivity | 4.970 | 5.046 | 4.939 | 0.082 | 5.466 |
| Greatest principal permittivity | 5.495 | 5.614 | 5.455 | 0.125 | 6.145 |
| Mean index at 589 nm | 2.5084 | 2.5336 | 2.4917 | 0.0303 | – |
| Birefringence at 589 nm without local fields | 0.2105 | 0.2205 | 0.2021 | 0.0130 | – |
| Energy at which absorption first reaches 1 per µm (eV) | 2.675 | 2.732 | 2.723 | 0.075 | 2.019 |
| Absorption 0.5 eV above the least direct gap (1/µm) | 14.83 | 16.11 | 15.09 | 1.31 | 11.53 |
| Absorption 1 eV above the least direct gap (1/µm) | 22.31 | 20.21 | 22.62 | 2.13 | 17.88 |
| Ideal solar efficiency of a 500 nm film (%) | 8.78 | 7.62 | 7.99 | 1.40 | 20.21 |
| Ideal solar efficiency of a 2 µm film (%) | 9.53 | 8.20 | 8.72 | 1.56 | 21.47 |
| Solar limit of a perfect absorber with the same gap (%) | 12.60 | 12.60 | 11.69 | 0.91 | 26.53 |
| Reflectance at 589 nm (%) | 18.47 | 18.82 | 18.24 | 0.42 | 25.04 |

The error bar of HSE06's gaps is the 0.0480 eV between its two meshes, and covers the mesh alone.

#### Limits

The least gap is 0.09 eV under the least direct one, and absorption between the two, which needs a phonon, is left out.

The shift rests on HSE06. Another hybrid can give another gap, which the error bars don't cover.

The exciton's radius is too small for the hydrogen model, so its binding is only a rough size.

Local fields differ between the axes, so they can change the birefringence by far more than its error bar here. A self-consistent response to a field includes them, and this spectrum doesn't.



Further known sources of error: the limited number of empty bands.

## Carrier masses of Sc2SnI8 (S19)

The bands are VASP's, in r²SCAN, with a Hubbard U where the polymorph has one.

The values are those of state S19, which stands for the polymorph.

### The bands

The cell, in Å, is the one relaxed in r²SCAN+rVV10, with 22 atoms. Tensors below are in its Cartesian frame, directions in square brackets are the nearest short multiples of its vectors, within 8°, and k-points are fractions of its reciprocal vectors.

```
    7.3918     0.0061    -0.0040
    0.0321     8.0665    -0.0132
    0.0307     0.9746    14.5342
```

The density was found in r²SCAN without spin–orbit coupling, in VASP, with plane waves to 500 eV on a 4×3×2 mesh. rVV10, which serves the forces, is left out.

VASP printed these iterations, with the energy, its change and the residuals:

```
       N       E                     dE             d eps       ncg     rms          rms(c)
DAV:   1    -0.523921275309E+03   -0.52392E+03   -0.54489E+00  4848   0.108E+01    0.461E+00
DAV:   2    -0.523916973573E+03    0.43017E-02   -0.64338E-01  6344   0.630E+00    0.326E+00
DAV:   3    -0.523929907556E+03   -0.12934E-01   -0.83722E-02  6296   0.190E+00    0.163E+00
DAV:   4    -0.523932934719E+03   -0.30272E-02   -0.20605E-02  6008   0.955E-01    0.172E-01
DAV:   5    -0.523932768561E+03    0.16616E-03   -0.38801E-03  5824   0.455E-01    0.152E-01
DAV:   6    -0.523932770311E+03   -0.17500E-05   -0.38105E-04  3664   0.128E-01    0.124E-01
DAV:   7    -0.523932554842E+03    0.21547E-03   -0.24212E-04  3008   0.143E-01    0.385E-02
DAV:   8    -0.523932509031E+03    0.45810E-04   -0.87766E-05  2840   0.135E-01    0.160E-02
DAV:   9    -0.523932494974E+03    0.14057E-04   -0.32867E-05  2616   0.103E-01    0.119E-02
DAV:  10    -0.523932485380E+03    0.95943E-05   -0.24248E-05  2528   0.990E-02    0.404E-03
DAV:  11    -0.523932472918E+03    0.12461E-04   -0.21225E-05  2616   0.781E-02    0.403E-03
DAV:  12    -0.523932473245E+03   -0.32633E-06   -0.17452E-05  2544   0.829E-02
   1 F= -.52393247E+03 E0= -.52393247E+03  d E =-.242368E-45
```

Transport needs the bands' slopes within a few kT of each edge, which a uniform mesh smooths over where a valley is narrow. So the levels were found on a 6×6×4 mesh, and its spacing was then halved, up to three times, wherever a band bends sharply near an edge. That gave 90 distinct k-points, 76 of them on the uniform mesh. 11 valence and 14 conduction bands come within 1.2 eV of the edges, and BoltzTraP2 fitted each by a Fourier series that reaches 107 Å in real space. The density, the levels and the fit took 3420 s on 16 CPUs (Intel Xeon).

These are the levels in eV that VASP returned at those k-points, beginning with the nearest to either edge. V1 is the highest valence level and C1 the lowest conduction level.

| k | V3 | V2 | V1 | C1 | C2 | C3 |
| --- | --- | --- | --- | --- | --- | --- |
| (0, 0, 0.5) | 1.9795 | 2.2832 | 2.6412 | 4.5699 | 4.5793 | 4.6879 |
| (0.5, 0, 0) | 1.8318 | 2.2366 | 2.2711 | 4.4841 | 4.5010 | 4.6574 |
| (0.5, 0.167, 0.25) | 1.8398 | 2.2059 | 2.3013 | 4.4857 | 4.5170 | 4.6726 |
| (0.5, 0.167, 0) | 1.8117 | 2.2102 | 2.2839 | 4.4858 | 4.5143 | 4.6620 |
| (0.5, 0, 0.25) | 1.8407 | 2.2215 | 2.2923 | 4.4868 | 4.4979 | 4.6574 |
| (0.5, 0, 0.5) | 1.8506 | 2.2064 | 2.3127 | 4.4875 | 4.4956 | 4.6599 |
| (0.5, 0.167, 0.5) | 1.8455 | 2.1882 | 2.3112 | 4.4891 | 4.5133 | 4.6645 |
| (0.5, 0.167, −0.25) | 1.8219 | 2.1956 | 2.2920 | 4.4923 | 4.5150 | 4.6564 |
| (0.083, 0, 0.5) | 1.9735 | 2.2898 | 2.6324 | 4.5632 | 4.5896 | 4.6819 |
| (0, 0.083, 0.5) | 1.9726 | 2.2771 | 2.6303 | 4.5674 | 4.5823 | 4.6822 |
| (0.5, 0.333, 0) | 1.7833 | 2.2076 | 2.2758 | 4.4964 | 4.5405 | 4.6663 |
| (0.5, 0.333, 0.25) | 1.8168 | 2.2064 | 2.2815 | 4.4982 | 4.5387 | 4.6732 |
| (0.083, 0.083, 0.5) | 1.9636 | 2.2770 | 2.6241 | 4.5610 | 4.5887 | 4.6757 |
| (0.333, 0, −0.25) | 1.9165 | 2.2793 | 2.4073 | 4.5015 | 4.5496 | 4.6553 |
| (0.333, 0.333, 0) | 1.7827 | 2.2144 | 2.3842 | 4.5025 | 4.5922 | 4.6717 |
| (0, 0, 0.375) | 1.9915 | 2.2815 | 2.6206 | 4.5669 | 4.5911 | 4.6828 |
| (0.333, −0.167, 0) | 1.8773 | 2.2954 | 2.3633 | 4.5048 | 4.5529 | 4.6630 |
| (0.333, 0.167, 0.25) | 1.8734 | 2.2356 | 2.4232 | 4.5050 | 4.5661 | 4.6577 |
| (0.5, 0.333, −0.25) | 1.8006 | 2.1920 | 2.2775 | 4.5058 | 4.5374 | 4.6574 |
| (0.333, 0.167, 0) | 1.8620 | 2.2389 | 2.4027 | 4.5076 | 4.5518 | 4.6807 |
| (0.333, 0.333, −0.25) | 1.7752 | 2.1740 | 2.3941 | 4.5085 | 4.5693 | 4.6826 |
| (0.5, 0.333, 0.5) | 1.8246 | 2.1885 | 2.2847 | 4.5091 | 4.5375 | 4.6644 |
| (0.333, −0.167, −0.25) | 1.8813 | 2.3149 | 2.3735 | 4.5092 | 4.5568 | 4.6497 |
| (0.333, 0, 0) | 1.9315 | 2.2845 | 2.3851 | 4.5104 | 4.5346 | 4.6727 |
| (0.333, 0, 0.5) | 1.9009 | 2.2686 | 2.4309 | 4.5112 | 4.5499 | 4.6505 |
| (0.333, 0.333, 0.25) | 1.7983 | 2.2114 | 2.3950 | 4.5116 | 4.5895 | 4.6607 |
| (0.083, 0, −0.375) | 1.9900 | 2.2898 | 2.6129 | 4.5564 | 4.6045 | 4.6790 |
| (0.333, 0.167, 0.5) | 1.8550 | 2.2064 | 2.4398 | 4.5121 | 4.5570 | 4.6492 |
| (0.167, 0.333, 0) | 1.8163 | 2.2332 | 2.4882 | 4.5167 | 4.6284 | 4.6799 |
| (0.333, 0.167, −0.25) | 1.8408 | 2.2081 | 2.4207 | 4.5173 | 4.5380 | 4.6651 |
| (0.333, 0, 0.25) | 1.9213 | 2.2738 | 2.4089 | 4.5186 | 4.5357 | 4.6633 |
| (0.5, 0.5, 0) | 1.7729 | 2.2355 | 2.2510 | 4.5210 | 4.5262 | 4.6692 |
| (0.333, 0.5, 0) | 1.7714 | 2.2356 | 2.3644 | 4.5221 | 4.5851 | 4.6553 |
| (0.333, −0.167, 0.25) | 1.8507 | 2.2852 | 2.3729 | 4.5221 | 4.5401 | 4.6742 |
| (0.333, 0.5, −0.25) | 1.7621 | 2.2170 | 2.3603 | 4.5224 | 4.5714 | 4.6655 |
| (0, 0.083, −0.375) | 1.9481 | 2.2644 | 2.6012 | 4.5769 | 4.5951 | 4.6713 |
| (0, 0.333, 0) | 1.8452 | 2.2290 | 2.5107 | 4.5237 | 4.5959 | 4.7058 |
| (0.333, 0.333, 0.5) | 1.7893 | 2.1731 | 2.4032 | 4.5237 | 4.5632 | 4.6598 |
| (0.167, 0.5, −0.25) | 1.7770 | 2.2147 | 2.4567 | 4.5242 | 4.6124 | 4.6754 |
| (0, 0.5, 0) | 1.8257 | 2.2146 | 2.4989 | 4.5254 | 4.5776 | 4.7100 |
| (0.167, 0.333, −0.25) | 1.8290 | 2.1901 | 2.4757 | 4.5256 | 4.6165 | 4.6966 |
| (0.167, 0, 0.5) | 1.9581 | 2.2991 | 2.5984 | 4.5538 | 4.5993 | 4.6606 |
| (0.5, 0.5, 0.25) | 1.7917 | 2.2338 | 2.2421 | 4.5265 | 4.5324 | 4.6622 |
| (0, 0.167, 0.5) | 1.9480 | 2.2571 | 2.5983 | 4.5607 | 4.5901 | 4.6717 |
| (0.083, 0.083, −0.375) | 1.9456 | 2.2670 | 2.5980 | 4.5653 | 4.6038 | 4.6673 |
| (0.167, 0.5, 0) | 1.7861 | 2.2361 | 2.4765 | 4.5273 | 4.6033 | 4.6821 |
| (0.333, −0.333, 0) | 1.7755 | 2.2662 | 2.3641 | 4.5273 | 4.5679 | 4.6488 |
| (0.333, −0.167, 0.5) | 1.8643 | 2.2984 | 2.3899 | 4.5281 | 4.5430 | 4.6526 |
| (0, 0.5, 0.25) | 1.8097 | 2.1942 | 2.4651 | 4.5307 | 4.5987 | 4.6897 |
| (0.167, 0.333, 0.25) | 1.8421 | 2.2310 | 2.5059 | 4.5310 | 4.6112 | 4.6686 |
| (0, 0.333, 0.25) | 1.8500 | 2.2309 | 2.5342 | 4.5311 | 4.5845 | 4.6954 |
| (0.167, −0.167, −0.25) | 1.9428 | 2.3236 | 2.5443 | 4.5314 | 4.6116 | 4.6634 |
| (0.5, 0.5, 0.5) | 1.7995 | 2.2222 | 2.2426 | 4.5326 | 4.5396 | 4.6595 |
| (0.333, −0.333, −0.25) | 1.8026 | 2.2778 | 2.3608 | 4.5335 | 4.5566 | 4.6438 |
| (0.333, −0.333, 0.25) | 1.8135 | 2.2605 | 2.3598 | 4.5344 | 4.5629 | 4.6650 |
| (0.167, −0.167, 0) | 1.9219 | 2.3023 | 2.4992 | 4.5345 | 4.6341 | 4.6698 |
| (0.167, −0.333, 0) | 1.7997 | 2.2641 | 2.4960 | 4.5351 | 4.6056 | 4.6665 |
| (0.333, 0.5, 0.25) | 1.7967 | 2.2265 | 2.3656 | 4.5381 | 4.5784 | 4.6550 |
| (0.167, 0.167, 0.25) | 1.9592 | 2.2740 | 2.5565 | 4.5390 | 4.6046 | 4.6627 |
| (0.167, −0.333, −0.25) | 1.7940 | 2.2721 | 2.5072 | 4.5391 | 4.5925 | 4.6618 |
| (0, 0.333, −0.25) | 1.8514 | 2.1987 | 2.4620 | 4.5393 | 4.6172 | 4.6964 |
| (0, 0.167, 0.25) | 1.9761 | 2.2841 | 2.5831 | 4.5399 | 4.5913 | 4.7009 |
| (0.167, 0.167, 0) | 1.9290 | 2.2668 | 2.5097 | 4.5404 | 4.6162 | 4.6723 |
| (0.333, 0.5, 0.5) | 1.7938 | 2.2071 | 2.3620 | 4.5418 | 4.5610 | 4.6745 |
| (0.167, 0, −0.25) | 1.9959 | 2.3057 | 2.5481 | 4.5420 | 4.6254 | 4.6658 |
| (0.167, 0.333, 0.5) | 1.8429 | 2.1883 | 2.4936 | 4.5435 | 4.6046 | 4.6681 |
| (0.333, −0.333, 0.5) | 1.8190 | 2.2684 | 2.3604 | 4.5447 | 4.5505 | 4.6580 |
| (0, 0.5, 0.5) | 1.7918 | 2.1797 | 2.4229 | 4.5451 | 4.6071 | 4.7038 |
| (0.167, 0.5, 0.25) | 1.7733 | 2.2170 | 2.4657 | 4.5456 | 4.6115 | 4.6643 |
| (0.167, 0.5, 0.5) | 1.7717 | 2.1958 | 2.4445 | 4.5461 | 4.6033 | 4.6992 |
| (0, 0.167, 0) | 1.9215 | 2.2675 | 2.5012 | 4.5472 | 4.6300 | 4.6850 |
| (0.167, 0.167, 0.5) | 1.9256 | 2.2461 | 2.5742 | 4.5488 | 4.5977 | 4.6551 |
| (0, 0.333, 0.5) | 1.8507 | 2.1986 | 2.4907 | 4.5491 | 4.6034 | 4.6767 |
| (0.167, −0.333, 0.25) | 1.8212 | 2.2413 | 2.4750 | 4.5509 | 4.6137 | 4.6807 |
| (0.167, −0.333, 0.5) | 1.8244 | 2.2499 | 2.4878 | 4.5570 | 4.5983 | 4.6691 |
| (0, 0.083, 0.125) | 2.0189 | 2.2933 | 2.5172 | 4.5575 | 4.6242 | 4.6783 |
| (0, 0, 0.25) | 2.0146 | 2.2797 | 2.5650 | 4.5723 | 4.6109 | 4.6721 |
| (0.167, 0.167, −0.25) | 1.8783 | 2.2365 | 2.5295 | 4.5613 | 4.5857 | 4.6950 |
| (0.167, −0.167, 0.5) | 1.9217 | 2.3003 | 2.5602 | 4.5621 | 4.6026 | 4.6508 |
| (0.083, 0.083, 0.125) | 2.0174 | 2.2915 | 2.5273 | 4.5625 | 4.6186 | 4.6655 |
| (0.167, 0, 0) | 2.0186 | 2.3088 | 2.4951 | 4.5643 | 4.5971 | 4.6887 |
| (0.167, −0.167, 0.25) | 1.8816 | 2.2767 | 2.5156 | 4.5651 | 4.6014 | 4.6741 |
| (0, 0.083, 0) | 1.9946 | 2.2859 | 2.4741 | 4.5711 | 4.6277 | 4.6767 |
| (0.167, 0, 0.25) | 1.9925 | 2.2974 | 2.5530 | 4.5723 | 4.5941 | 4.6518 |
| (0.083, 0.083, 0) | 2.0023 | 2.2855 | 2.4923 | 4.5745 | 4.6128 | 4.6757 |
| (0, 0.167, −0.25) | 1.8822 | 2.2354 | 2.5200 | 4.5762 | 4.6076 | 4.6805 |
| (0, 0, 0.125) | 2.0338 | 2.2854 | 2.4946 | 4.5811 | 4.6173 | 4.6704 |
| (0.083, 0, 0) | 2.0361 | 2.2995 | 2.4787 | 4.5839 | 4.6104 | 4.6814 |
| (0.083, 0, 0.125) | 2.0270 | 2.2917 | 2.5097 | 4.5880 | 4.6056 | 4.6667 |
| (0, 0, 0) | 2.0413 | 2.2941 | 2.4563 | 4.5916 | 4.6116 | 4.6791 |

BoltzTraP2 returned 2.6409 eV for the valence band's top and 4.4840 eV for the conduction band's bottom. Their difference is a gap of 1.843 eV, against 1.829 eV in the run that relaxed the cell, which had rVV10 and other settings. A semilocal gap is too narrow, and a hybrid functional widens it by mixing in exact exchange. In separate runs in our DFT code, the dielectric-dependent hybrid of r²SCAN made this state's gap 1.152 eV wider than r²SCAN did, so for transport the two sides were moved that much further apart. That matters only for carriers that heat excites across it, and leaves the masses as they are.

A series can swing between its points, so 40 further k-points beside the edges were calculated and kept out of the fit:

| k | V1 calculated | V1 fitted | C1 calculated | C1 fitted |
| --- | --- | --- | --- | --- |
| (0.005, −0.012, 0.489) | 2.6406 | 2.6407 | 4.5702 | 4.5700 |
| (−0.026, −0.009, −0.472) | 2.6396 | 2.6396 | 4.5702 | 4.5689 |
| (−0.016, 0.032, 0.429) | 2.6348 | 2.6348 | 4.5637 | 4.5643 |
| (−0.068, 0.059, −0.443) | 2.6229 | 2.6228 | 4.5724 | 4.5722 |
| (0.005, 0.155, 0.239) | 2.5803 | 2.5803 | 4.5415 | 4.5408 |
| (−0.026, 0.158, 0.278) | 2.5906 | 2.5909 | 4.5413 | 4.5416 |
| (−0.016, 0.199, 0.179) | 2.5620 | 2.5605 | 4.5342 | 4.5329 |
| (−0.068, 0.226, 0.307) | 2.5768 | 2.5767 | 4.5392 | 4.5400 |
| (0.005, 0.155, 0.489) | 2.6058 | 2.6059 | 4.5600 | 4.5604 |
| (−0.026, 0.158, −0.472) | 2.5965 | 2.5964 | 4.5658 | 4.5659 |
| (−0.016, 0.199, 0.429) | 2.5912 | 2.5912 | 4.5511 | 4.5521 |
| (−0.068, 0.226, −0.443) | 2.5502 | 2.5504 | 4.5654 | 4.5641 |
| (0.171, −0.012, 0.489) | 2.5943 | 2.5942 | 4.5536 | 4.5545 |
| (0.14, −0.009, −0.472) | 2.6111 | 2.6114 | 4.5537 | 4.5550 |
| (0.15, 0.032, 0.429) | 2.6059 | 2.6058 | 4.5608 | 4.5595 |
| (0.099, 0.059, −0.443) | 2.6185 | 2.6186 | 4.5588 | 4.5599 |
| (0.171, 0.155, 0.489) | 2.5770 | 2.5769 | 4.5485 | 4.5481 |
| (0.14, 0.158, −0.472) | 2.5835 | 2.5836 | 4.5531 | 4.5541 |
| (0.15, 0.199, 0.429) | 2.5710 | 2.5711 | 4.5447 | 4.5454 |
| (0.099, 0.226, −0.443) | 2.5511 | 2.5505 | 4.5546 | 4.5551 |
| (−0.495, −0.012, −0.011) | 2.2717 | 2.2715 | 4.4840 | 4.4842 |
| (0.474, −0.009, 0.028) | 2.2742 | 2.2749 | 4.4841 | 4.4851 |
| (0.484, 0.032, −0.071) | 2.2765 | 2.2761 | 4.4845 | 4.4851 |
| (0.432, 0.059, 0.057) | 2.3079 | 2.3046 | 4.4918 | 4.4903 |
| (−0.495, −0.012, 0.239) | 2.2907 | 2.2908 | 4.4853 | 4.4868 |
| (0.474, −0.009, 0.278) | 2.2985 | 2.2989 | 4.4882 | 4.4890 |
| (0.484, 0.032, 0.179) | 2.2882 | 2.2873 | 4.4852 | 4.4861 |
| (0.432, 0.059, 0.307) | 2.3302 | 2.3308 | 4.4883 | 4.4916 |
| (−0.495, −0.012, 0.489) | 2.3129 | 2.3129 | 4.4870 | 4.4875 |
| (0.474, −0.009, −0.472) | 2.3153 | 2.3155 | 4.4879 | 4.4879 |
| (0.484, 0.032, 0.429) | 2.3134 | 2.3135 | 4.4861 | 4.4874 |
| (0.432, 0.059, −0.443) | 2.3393 | 2.3400 | 4.4873 | 4.4906 |
| (−0.495, 0.155, −0.011) | 2.2816 | 2.2820 | 4.4856 | 4.4859 |
| (0.474, 0.158, 0.028) | 2.2939 | 2.2921 | 4.4853 | 4.4858 |
| (0.484, 0.199, −0.071) | 2.2886 | 2.2890 | 4.4873 | 4.4882 |
| (0.432, 0.226, 0.057) | 2.3185 | 2.3181 | 4.4860 | 4.4874 |
| (−0.495, 0.155, 0.239) | 2.2993 | 2.2991 | 4.4847 | 4.4855 |
| (0.474, 0.158, 0.278) | 2.3119 | 2.3122 | 4.4841 | 4.4857 |
| (0.484, 0.199, 0.179) | 2.3007 | 2.3001 | 4.4853 | 4.4848 |
| (0.432, 0.226, 0.307) | 2.3346 | 2.3360 | 4.4882 | 4.4893 |

Over all the bands, weighted by how near each level is to its edge, the root mean square miss is 1.6 meV. The series doesn't overshoot the calculated edges.

### Valleys and band edges

A valley is a minimum of a band's distance from the gap. Minima with a barrier of under 15 meV between them count as one valley, which is placed at a point of symmetry if it holds one, and its depth is that of its lowest point. These lie within 0.3 eV of their edge. Copies are those that symmetry makes, less any that are joined in that way, and more copies or bands hold more carriers at the same energy.

| Carriers | k | Depth (eV) | Copies | Bands |
| --- | --- | --- | --- | --- |
| holes | (0, 0, 0.5) | 0.000 | 1 | 1 |
| electrons | (0.5, 0, 0) | 0.000 | 1 | 1 |
| electrons | (0.5, 0, 0.5) | 0.012 | 1 | 1 |
| electrons | (0.292, −0.312, −0.194) | 0.156 | 2 | 1 |
| electrons | (0.5, 0.5, 0.5) | 0.177 | 1 | 1 |

The highest valence band is 0.40 eV wide among the calculated points, and the lowest conduction band 0.11 eV.

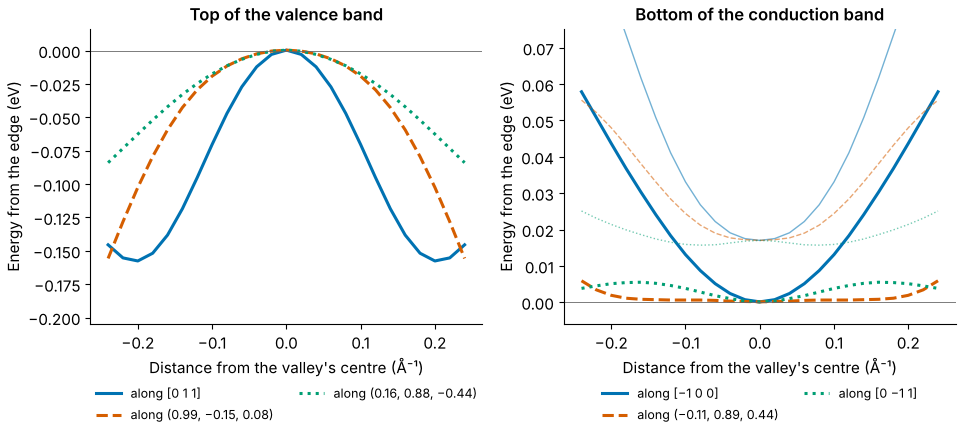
The interpolated bands of Sc2SnI8 (S19) near each edge, in r²SCAN, along the three principal axes of that side's conductivity. Thick lines are the band at the edge, and thin ones any of the next three that come into view. The two panels have their own scales.

The band at the holes' edge, in eV from that edge, through k = (0, 0, 0.5):

| Distance (Å⁻¹) | Along [0 1 1] | Along (0.99, −0.15, 0.08) | Along (0.16, 0.88, −0.44) |
| --- | --- | --- | --- |
| −0.24 | −0.1455 | −0.1557 | −0.0840 |
| −0.22 | −0.1553 | −0.1282 | −0.0733 |
| −0.20 | −0.1576 | −0.1025 | −0.0626 |
| −0.18 | −0.1518 | −0.0794 | −0.0521 |
| −0.16 | −0.1382 | −0.0594 | −0.0421 |
| −0.14 | −0.1185 | −0.0427 | −0.0329 |
| −0.12 | −0.0951 | −0.0294 | −0.0247 |
| −0.10 | −0.0704 | −0.0192 | −0.0175 |
| −0.08 | −0.0471 | −0.0116 | −0.0114 |
| −0.06 | −0.0272 | −0.0062 | −0.0066 |
| −0.04 | −0.0122 | −0.0025 | −0.0029 |
| −0.02 | −0.0029 | −0.0004 | −0.0005 |
| 0.00 | 0.0003 | 0.0003 | 0.0003 |
| 0.02 | −0.0029 | −0.0004 | −0.0005 |
| 0.04 | −0.0122 | −0.0025 | −0.0029 |
| 0.06 | −0.0272 | −0.0062 | −0.0066 |
| 0.08 | −0.0471 | −0.0116 | −0.0114 |
| 0.10 | −0.0704 | −0.0192 | −0.0175 |
| 0.12 | −0.0951 | −0.0294 | −0.0247 |
| 0.14 | −0.1185 | −0.0427 | −0.0329 |
| 0.16 | −0.1382 | −0.0594 | −0.0421 |
| 0.18 | −0.1518 | −0.0794 | −0.0521 |
| 0.20 | −0.1576 | −0.1025 | −0.0626 |
| 0.22 | −0.1553 | −0.1282 | −0.0733 |
| 0.24 | −0.1455 | −0.1557 | −0.0840 |

Its rise is its mean move away from the gap at ±0.04 Å⁻¹, and a parabola has m/mₑ = 3.81 eV Å² × k² over that rise. These masses are the fitted series' at this one point, and the next section's average over all the warm carriers.

| Along | Rise (meV) | Mass (mₑ) |
| --- | --- | --- |
| [0 1 1] | 12.50 | 0.49 |
| (0.99, −0.15, 0.08) | 2.80 | 2.2 |
| (0.16, 0.88, −0.44) | 3.20 | 1.9 |

The band at the electrons' edge, in eV from that edge, through k = (0.5, 0, 0):

| Distance (Å⁻¹) | Along [−1 0 0] | Along (−0.11, 0.89, 0.44) | Along [0 −1 1] |
| --- | --- | --- | --- |
| −0.24 | 0.0579 | 0.0059 | 0.0038 |
| −0.22 | 0.0508 | 0.0034 | 0.0045 |
| −0.20 | 0.0437 | 0.0019 | 0.0051 |
| −0.18 | 0.0368 | 0.0011 | 0.0054 |
| −0.16 | 0.0303 | 0.0008 | 0.0055 |
| −0.14 | 0.0241 | 0.0007 | 0.0052 |
| −0.12 | 0.0183 | 0.0006 | 0.0046 |
| −0.10 | 0.0131 | 0.0006 | 0.0038 |
| −0.08 | 0.0087 | 0.0006 | 0.0028 |
| −0.06 | 0.0051 | 0.0005 | 0.0018 |
| −0.04 | 0.0024 | 0.0003 | 0.0010 |
| −0.02 | 0.0007 | 0.0002 | 0.0003 |
| 0.00 | 0.0001 | 0.0001 | 0.0001 |
| 0.02 | 0.0007 | 0.0002 | 0.0003 |
| 0.04 | 0.0024 | 0.0003 | 0.0010 |
| 0.06 | 0.0051 | 0.0005 | 0.0018 |
| 0.08 | 0.0087 | 0.0006 | 0.0028 |
| 0.10 | 0.0131 | 0.0006 | 0.0038 |
| 0.12 | 0.0183 | 0.0006 | 0.0046 |
| 0.14 | 0.0241 | 0.0007 | 0.0052 |
| 0.16 | 0.0303 | 0.0008 | 0.0055 |
| 0.18 | 0.0368 | 0.0011 | 0.0054 |
| 0.20 | 0.0437 | 0.0019 | 0.0051 |
| 0.22 | 0.0508 | 0.0034 | 0.0045 |
| 0.24 | 0.0579 | 0.0059 | 0.0038 |

Its rises and masses are found in the same way. A rise that is smaller than the fit's miss gives only a rough mass.

| Along | Rise (meV) | Mass (mₑ) |
| --- | --- | --- |
| [−1 0 0] | 2.30 | 2.7 |
| (−0.11, 0.89, 0.44) | 0.20 | flat |
| [0 −1 1] | 0.90 | 6.8 |

### Effective masses

The mass that counts for conduction averages over every valley and band that the carriers occupy. With one time τ between collisions, σ = ne²τ/m, so the calculated σ/τ and n give the tensor 1/m without any knowledge of τ.

For holes at 300 K, BoltzTraP2 returned these densities and conductivities, with σ/τ in 10¹⁶ S/(m s):

| Fermi level into the band (eV) | Holes per cm³ | xx | xy | xz | yy | yz | zz |
| --- | --- | --- | --- | --- | --- | --- | --- |
| −0.210 | 1.32×10¹⁶ | 0.0208 | −0.0013 | 0.0005 | 0.0203 | 0.0152 | 0.0430 |
| −0.190 | 2.85×10¹⁶ | 0.0451 | −0.0028 | 0.0012 | 0.0441 | 0.0330 | 0.0932 |
| −0.170 | 6.19×10¹⁶ | 0.0977 | −0.0060 | 0.0026 | 0.0955 | 0.0714 | 0.2019 |
| −0.150 | 1.34×10¹⁷ | 0.2118 | −0.0131 | 0.0056 | 0.2070 | 0.1547 | 0.4372 |
| −0.130 | 2.90×10¹⁷ | 0.4585 | −0.0283 | 0.0121 | 0.4481 | 0.3350 | 0.9464 |
| −0.110 | 6.28×10¹⁷ | 0.9918 | −0.0612 | 0.0261 | 0.9684 | 0.7239 | 2.0447 |
| −0.090 | 1.35×10¹⁸ | 2.1396 | −0.1319 | 0.0559 | 2.0861 | 1.5590 | 4.4014 |
| −0.070 | 2.90×10¹⁸ | 4.5911 | −0.2828 | 0.1186 | 4.4620 | 3.3333 | 9.4000 |
| −0.050 | 6.14×10¹⁸ | 9.7438 | −0.5992 | 0.2454 | 9.4074 | 7.0213 | 19.7545 |
| −0.030 | 1.27×10¹⁹ | 20.2447 | −1.2405 | 0.4841 | 19.2879 | 14.3689 | 40.2406 |
| −0.010 | 2.53×10¹⁹ | 40.5303 | −2.4679 | 0.8767 | 37.6660 | 27.9544 | 77.6191 |
| +0.010 | 4.74×10¹⁹ | 76.7623 | −4.6285 | 1.3845 | 68.3826 | 50.3893 | 137.9220 |
| +0.030 | 8.28×10¹⁹ | 135.7550 | −8.0752 | 1.7946 | 113.3870 | 82.5049 | 221.0890 |

Between those rows, the 1.0×10¹⁷ holes per cm³ of a net doping of 10¹⁷ have this σ/τ, in the same unit:

```
    0.1580    -0.0097     0.0042
   -0.0097     0.1544     0.1155
    0.0042     0.1155     0.3262
```

Dividing by ne²/mₑ = 0.2818, also in that unit, gives 1/m in 1/mₑ:

```
    0.561    -0.035     0.015
   -0.035     0.548     0.410
    0.015     0.410     1.158
```

Its principal masses are 0.73 along [0 1 1], 1.8 along (0.99, −0.15, 0.08) and 3.0 along (0.16, 0.88, −0.44). The conductivity mass of grains side by side is their harmonic mean, 1.32 mₑ. The Fermi level lies 0.158 eV from the edge, inside the gap, where one parabolic band of free electrons would hold 5.65×10¹⁶ per cm³. The density-of-states mass is therefore (1.00×10¹⁷/5.65×10¹⁶)^(2/3) = 1.46 mₑ.

With four different tenths of the k-points left out of the fit, though never the two at the edges, the conductivity mass is 1.324, 1.322, 1.345 and 1.313. Its largest change, 0.021 mₑ, is taken as the error from the sampling.

For electrons at 300 K, BoltzTraP2 returned these densities and conductivities, with σ/τ in 10¹⁶ S/(m s):

| Fermi level into the band (eV) | Electrons per cm³ | xx | xy | xz | yy | yz | zz |
| --- | --- | --- | --- | --- | --- | --- | --- |
| −0.285 | 1.22×10¹⁶ | 0.0068 | 0.0005 | −0.0001 | 0.0026 | 0.0006 | 0.0015 |
| −0.265 | 2.64×10¹⁶ | 0.0148 | 0.0012 | −0.0001 | 0.0056 | 0.0014 | 0.0032 |
| −0.245 | 5.73×10¹⁶ | 0.0322 | 0.0026 | −0.0003 | 0.0120 | 0.0030 | 0.0069 |
| −0.225 | 1.24×10¹⁷ | 0.0698 | 0.0056 | −0.0007 | 0.0261 | 0.0066 | 0.0149 |
| −0.205 | 2.69×10¹⁷ | 0.1512 | 0.0121 | −0.0014 | 0.0565 | 0.0143 | 0.0323 |
| −0.185 | 5.84×10¹⁷ | 0.3276 | 0.0262 | −0.0031 | 0.1225 | 0.0310 | 0.0701 |
| −0.165 | 1.26×10¹⁸ | 0.7098 | 0.0568 | −0.0067 | 0.2655 | 0.0671 | 0.1518 |
| −0.145 | 2.74×10¹⁸ | 1.5368 | 0.1230 | −0.0144 | 0.5748 | 0.1453 | 0.3288 |
| −0.125 | 5.93×10¹⁸ | 3.3230 | 0.2656 | −0.0313 | 1.2429 | 0.3144 | 0.7113 |
| −0.105 | 1.28×10¹⁹ | 7.1649 | 0.5713 | −0.0675 | 2.6800 | 0.6787 | 1.5356 |
| −0.085 | 2.75×10¹⁹ | 15.3550 | 1.2183 | −0.1452 | 5.7437 | 1.4587 | 3.2992 |
| −0.065 | 5.87×10¹⁹ | 32.4907 | 2.5508 | −0.3093 | 12.1540 | 3.1050 | 7.0186 |

Between those rows, the 1.0×10¹⁷ electrons per cm³ of a net doping of 10¹⁷ have this σ/τ, in the same unit:

```
    0.056133     0.004495    -0.000527
    0.004495     0.020995     0.005304
   -0.000527     0.005304     0.012004
```

Dividing by ne²/mₑ = 0.2818, also in that unit, gives 1/m in 1/mₑ:

```
    0.19920     0.01595    -0.00187
    0.01595     0.07451     0.01882
   -0.00187     0.01882     0.04260
```

Its principal masses are 5.0 along [1 0 0], 12 along (−0.11, 0.89, 0.44) and 30 along [0 −1 1]. The conductivity mass of grains side by side is their harmonic mean, 9.48 mₑ. The Fermi level lies 0.231 eV from the edge, inside the gap, where one parabolic band of free electrons would hold 3.34×10¹⁵ per cm³. The density-of-states mass is therefore (1.00×10¹⁷/3.34×10¹⁵)^(2/3) = 9.64 mₑ.

With four different tenths of the k-points left out of the fit, though never the two at the edges, the conductivity mass is 9.548, 9.605, 9.605 and 9.419. Its largest change, 0.12 mₑ, is taken as the error from the sampling. BoltzTraP2's four fits and sums, for both carriers, took 23 s on 4 CPUs (Intel Xeon).

Hotter carriers reach further from the edge, where a band is no longer a parabola and other valleys begin:

| Carriers | T (K) | Lightest | Middle | Heaviest | Conductivity mass | Density-of-states mass |
| --- | --- | --- | --- | --- | --- | --- |
| holes | 300 | 0.733 | 1.76 | 2.98 | 1.32 | 1.46 |
| holes | 600 | 1.42 | 1.78 | 5.15 | 2.06 | 1.69 |
| holes | 900 | 2.02 | 2.48 | 8.08 | 2.94 | 1.81 |
| electrons | 300 | 4.97 | 12.2 | 29.9 | 9.48 | 9.64 |
| electrons | 600 | 8.48 | 19.3 | over 30 | 15.7 | 8.15 |
| electrons | 900 | 12.7 | 26.3 | over 30 | 22.7 | 7.21 |

### The undoped crystal

A band holds carriers as N = 2(m kT/2πħ²)^(3/2) levels at its edge would, with m the density-of-states mass above. Heat then excites nᵢ = √(N_c N_v) exp(−E_g/2kT) of each kind. The gap is 1.843 + 1.152 = 2.995 eV, with the correction from the dielectric-dependent hybrid of r²SCAN, and is kept at its value for atoms at rest. Hybrids differ in how much exact exchange they mix in, and so in the gap. In the calculation of this polymorph's optics, HSE06 widens it by 2.498 − 1.830 = 0.668 eV. That would multiply nᵢ at 300 K by exp((1.152 − 0.668) eV/2kT), which is about 12000, and shows how uncertain nᵢ is.

| T (K) | N_c (per cm³) | N_v (per cm³) | E_g/2kT | nᵢ (per cm³) | Fermi level above the valence top (eV) |
| --- | --- | --- | --- | --- | --- |
| 300 | 7.51×10²⁰ | 4.44×10¹⁹ | 57.93 | 1.27×10⁻⁵ | 1.461 |
| 600 | 1.65×10²¹ | 1.56×10²⁰ | 28.96 | 1.34×10⁸ | 1.437 |
| 900 | 2.53×10²¹ | 3.17×10²⁰ | 19.31 | 3.68×10¹² | 1.417 |

### The Hall effect

With one kind of carrier alone, a Hall measurement gives n/r in place of the carriers' density n. With one time between collisions, the factor r is 1 for a single parabolic band, and departs from it where bands are warped or where light and heavy carriers conduct together. The sums were taken on a mesh of 75×63×33. For each carrier, S is the sum of v²(−∂f/∂E) along an axis, in 1/mₑ, and A is that of the slopes times the band's curvature in the plane of two axes, in 1/mₑ². For a field along axis 3, r₃ = A₁₂/(S₁S₂), and likewise for the others. None is given where the carriers would have to move along an axis with a mass over 3, since they would hop. A time that changes with energy would raise r. The fit and these sums took 9 s on 16 CPUs (AMD EPYC).

For holes, axes 1, 2 and 3 lie along [0 1 1], (0.99, −0.15, 0.08) and (0.16, 0.88, −0.44).

| T (K) | Per cm³ | S₁ | S₂ | S₃ | A₂₃ | A₁₃ | A₁₂ | r₁ | r₂ | r₃ |
| --- | --- | --- | --- | --- | --- | --- | --- | --- | --- | --- |
| 300 | 10¹⁷ | 1.364 | 0.5670 | 0.3360 | 0.1834 | 0.4700 | 0.6902 | 0.96 | 1.03 | 0.89 |
| 300 | 10¹⁹ | 1.335 | 0.5700 | 0.3302 | 0.1813 | 0.4519 | 0.6765 | 0.96 | 1.03 | 0.89 |
| 300 | 10²⁰ | 1.097 | 0.5877 | 0.2840 | 0.1608 | 0.3150 | 0.5546 | 0.97 | 1.01 | 0.86 |
| 600 | 10¹⁷ | 0.6990 | 0.5584 | 0.1994 | 0.1089 | 0.1832 | 0.3453 | 0.99 | 1.32 | 0.89 |
| 600 | 10¹⁹ | 0.6871 | 0.5582 | 0.1969 | 0.1075 | 0.1781 | 0.3391 | 0.99 | 1.32 | 0.88 |
| 600 | 10²⁰ | 0.5888 | 0.5555 | 0.1766 | 0.09609 | 0.1379 | 0.2879 | 1.00 | 1.34 | 0.88 |
| 900 | 10¹⁷ | 0.4011 | 0.4877 | 0.1323 | 0.06703 | 0.08845 | 0.1925 | 1.07 | 1.69 | 0.98 |
| 900 | 10¹⁹ | 0.3959 | 0.4869 | 0.1311 | 0.06635 | 0.08666 | 0.1898 | 1.07 | 1.69 | 0.99 |
| 900 | 10²⁰ | 0.3521 | 0.4793 | 0.1215 | 0.06043 | 0.07197 | 0.1673 | 1.08 | 1.71 | 0.99 |

### Limits

A mass's error bar is its largest change when a tenth of the k-points is left out of the fit. That covers the sampling alone, and not the functional or the model. Spin–orbit coupling is left out of S19, though heavy elements make up much of a band edge in the run that relaxed the cell, so that side's mass is uncertain. No Boltzmann mobility is given for holes. It would need the static permittivity and the elastic constants of this cell from DFT. No Boltzmann mobility is given for electrons. The electrons' conductivity mass is over 3 electron masses, so they would go only about an atomic spacing between collisions, and band transport doesn't describe them. Whether the crystal can be doped is a question for its defects.

## Thermoelectric transport in Sc2SnI8 (S19)

The bands are VASP's, in r²SCAN, with a Hubbard U where the polymorph has one.

The values are those of state S19, which stands for the polymorph. The bands, and any rates of scattering, are those of the calculation of the carriers.

### From the bands alone

The Seebeck coefficient S is the mean entropy that a carrier takes with it, over its charge. It depends on how the time between collisions changes with energy, and not on its size, so with few carriers, all of one kind, the bands nearly settle it. Rigid bands are filled to each doping. Two simple models show how much it hangs on the scattering: one time for all carriers, and a rate in proportion to the density of states, as sound waves give. σ/τ is the conductivity for each second of that one time. A mean S is tr(σS)/tr σ, in which each direction counts by its conductivity, so off-diagonal terms can put it outside the three entries shown. The second model's rate can turn the sign of S, which is that model's doing and no prediction. Where heat excites about as many carriers as the doping gives, electrons and holes cancel in S, which then hangs on the gap and on the ratio of their times.

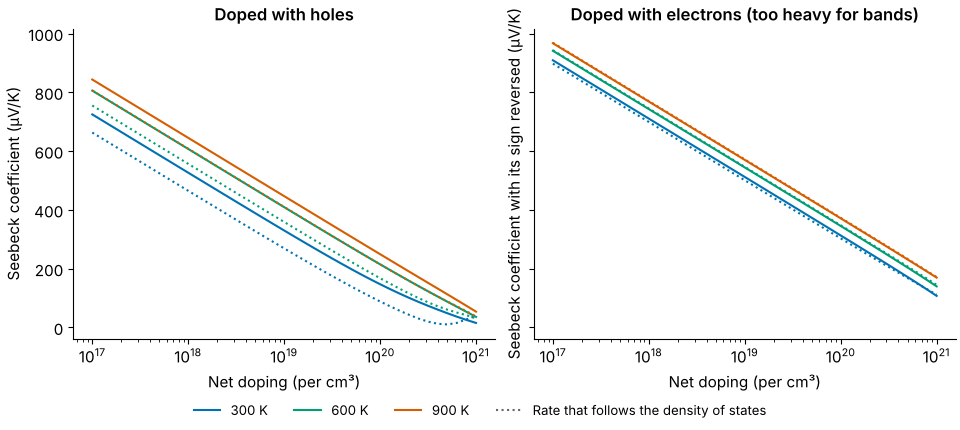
The Seebeck coefficient of Sc2SnI8 (S19) from its bands alone, for grains side by side. Solid lines give every carrier the same time between collisions, and dotted ones a rate of scattering in proportion to the density of states. Where the carriers are too heavy for bands, the values are only formal.

With holes, BoltzTraP2's sums give the following, with S in μV/K:

| T (K) | Net doping per cm³ | Fermi level into the band (eV) | S xx | S yy | S zz | Mean S | Mean S in the second model | σ/τ (S/(m s)) |
| --- | --- | --- | --- | --- | --- | --- | --- | --- |
| 300 | 10¹⁷ | −0.158 | +772 | +725 | +700 | +725 | +663 | 2.13×10¹⁵ |
| 300 | 3×10¹⁷ | −0.129 | +678 | +630 | +605 | +630 | +569 | 6.38×10¹⁵ |
| 300 | 10¹⁸ | −0.098 | +574 | +527 | +501 | +527 | +465 | 2.13×10¹⁶ |
| 300 | 3×10¹⁸ | −0.069 | +480 | +432 | +407 | +432 | +371 | 6.36×10¹⁶ |
| 300 | 10¹⁹ | −0.037 | +378 | +330 | +304 | +330 | +269 | 2.10×10¹⁷ |
| 300 | 3×10¹⁹ | −0.005 | +287 | +239 | +212 | +239 | +179 | 6.12×10¹⁷ |
| 300 | 10²⁰ | +0.038 | +198 | +146 | +114 | +147 | +89 | 1.85×10¹⁸ |
| 300 | 3×10²⁰ | +0.090 | +130 | +68 | +26 | +77 | +22 | 4.26×10¹⁸ |
| 300 | 10²¹ | +0.179 | +51 | −51 | −108 | +16 | +40 | 7.18×10¹⁸ |
| 600 | 10¹⁷ | −0.380 | +861 | +793 | +760 | +806 | +755 | 1.37×10¹⁵ |
| 600 | 3×10¹⁷ | −0.323 | +766 | +698 | +665 | +711 | +660 | 4.10×10¹⁵ |
| 600 | 10¹⁸ | −0.261 | +663 | +594 | +562 | +607 | +557 | 1.37×10¹⁶ |
| 600 | 3×10¹⁸ | −0.204 | +568 | +500 | +467 | +513 | +462 | 4.09×10¹⁶ |
| 600 | 10¹⁹ | −0.141 | +465 | +396 | +363 | +409 | +359 | 1.35×10¹⁷ |
| 600 | 3×10¹⁹ | −0.082 | +370 | +302 | +268 | +316 | +266 | 3.98×10¹⁷ |
| 600 | 10²⁰ | −0.014 | +268 | +199 | +164 | +215 | +168 | 1.24×10¹⁸ |
| 600 | 3×10²⁰ | +0.059 | +176 | +105 | +64 | +127 | +89 | 3.12×10¹⁸ |
| 600 | 10²¹ | +0.175 | +64 | +9 | −61 | +36 | +31 | 6.28×10¹⁸ |
| 900 | 10¹⁷ | −0.625 | +884 | +831 | +794 | +844 | +807 | 9.59×10¹⁴ |
| 900 | 3×10¹⁷ | −0.540 | +790 | +737 | +699 | +749 | +712 | 2.88×10¹⁵ |
| 900 | 10¹⁸ | −0.446 | +686 | +633 | +596 | +645 | +608 | 9.58×10¹⁵ |
| 900 | 3×10¹⁸ | −0.361 | +591 | +538 | +501 | +551 | +514 | 2.87×10¹⁶ |
| 900 | 10¹⁹ | −0.267 | +487 | +434 | +397 | +447 | +410 | 9.52×10¹⁶ |
| 900 | 3×10¹⁹ | −0.181 | +393 | +340 | +302 | +352 | +316 | 2.82×10¹⁷ |
| 900 | 10²⁰ | −0.082 | +288 | +237 | +197 | +249 | +215 | 8.95×10¹⁷ |
| 900 | 3×10²⁰ | +0.017 | +191 | +144 | +98 | +156 | +127 | 2.36×10¹⁸ |
| 900 | 10²¹ | +0.158 | +73 | +57 | −16 | +54 | +38 | 5.20×10¹⁸ |

With four different tenths of the k-points left out of the fit, the mean S at 300 K and 10¹⁹ holes per cm³ is +329.9, +329.7, +328.6 and +328.2.

With electrons, which are too heavy for band transport, so that these are formal values, BoltzTraP2's sums give the following, with S in μV/K:

| T (K) | Net doping per cm³ | Fermi level into the band (eV) | S xx | S yy | S zz | Mean S | Mean S in the second model | σ/τ (S/(m s)) |
| --- | --- | --- | --- | --- | --- | --- | --- | --- |
| 300 | 10¹⁷ | −0.231 | −908 | −898 | −932 | −909 | −898 | 2.97×10¹⁴ |
| 300 | 3×10¹⁷ | −0.202 | −813 | −803 | −838 | −814 | −803 | 8.91×10¹⁴ |
| 300 | 10¹⁸ | −0.171 | −709 | −699 | −734 | −711 | −699 | 2.97×10¹⁵ |
| 300 | 3×10¹⁸ | −0.143 | −615 | −605 | −639 | −616 | −605 | 8.91×10¹⁵ |
| 300 | 10¹⁹ | −0.112 | −511 | −501 | −535 | −512 | −501 | 2.96×10¹⁶ |
| 300 | 3×10¹⁹ | −0.083 | −416 | −406 | −441 | −417 | −406 | 8.86×10¹⁶ |
| 300 | 10²⁰ | −0.051 | −312 | −301 | −336 | −313 | −303 | 2.91×10¹⁷ |
| 300 | 3×10²⁰ | −0.019 | −216 | −203 | −239 | −217 | −210 | 8.36×10¹⁷ |
| 300 | 10²¹ | +0.022 | −108 | −90 | −126 | −107 | −112 | 2.36×10¹⁸ |
| 600 | 10¹⁷ | −0.502 | −937 | −929 | −967 | −941 | −943 | 1.79×10¹⁴ |
| 600 | 3×10¹⁷ | −0.445 | −843 | −834 | −872 | −847 | −849 | 5.38×10¹⁴ |
| 600 | 10¹⁸ | −0.383 | −739 | −730 | −768 | −743 | −745 | 1.79×10¹⁵ |
| 600 | 3×10¹⁸ | −0.326 | −644 | −636 | −674 | −648 | −650 | 5.37×10¹⁵ |
| 600 | 10¹⁹ | −0.264 | −540 | −532 | −570 | −545 | −547 | 1.79×10¹⁶ |
| 600 | 3×10¹⁹ | −0.207 | −446 | −437 | −475 | −450 | −452 | 5.35×10¹⁶ |
| 600 | 10²⁰ | −0.144 | −341 | −333 | −371 | −345 | −348 | 1.76×10¹⁷ |
| 600 | 3×10²⁰ | −0.084 | −245 | −236 | −275 | −249 | −252 | 5.09×10¹⁷ |
| 600 | 10²¹ | −0.011 | −134 | −126 | −169 | −140 | −145 | 1.48×10¹⁸ |
| 900 | 10¹⁷ | −0.786 | −959 | −956 | −998 | −967 | −969 | 1.24×10¹⁴ |
| 900 | 3×10¹⁷ | −0.701 | −864 | −861 | −903 | −872 | −874 | 3.72×10¹⁴ |
| 900 | 10¹⁸ | −0.608 | −761 | −758 | −800 | −769 | −770 | 1.24×10¹⁵ |
| 900 | 3×10¹⁸ | −0.522 | −666 | −663 | −705 | −674 | −676 | 3.72×10¹⁵ |
| 900 | 10¹⁹ | −0.429 | −562 | −559 | −601 | −570 | −572 | 1.24×10¹⁶ |
| 900 | 3×10¹⁹ | −0.343 | −467 | −464 | −506 | −475 | −477 | 3.70×10¹⁶ |
| 900 | 10²⁰ | −0.249 | −363 | −360 | −403 | −371 | −373 | 1.22×10¹⁷ |
| 900 | 3×10²⁰ | −0.161 | −267 | −265 | −308 | −276 | −278 | 3.55×10¹⁷ |
| 900 | 10²¹ | −0.057 | −159 | −158 | −204 | −170 | −172 | 1.06×10¹⁸ |

With four different tenths of the k-points left out of the fit, the mean S at 300 K and 10¹⁹ electrons per cm³ is −510.6, −513.8, −511.6 and −511.5.

### Limits

The error bar on a Seebeck coefficient from the bands alone is its largest change when a tenth of the k-points is left out of the fit. That covers the sampling alone, and not the functional or the model. Spin–orbit coupling is left out of S19, though heavy elements make up much of a band edge in the run that relaxed the cell, so that side's mass is uncertain. No power factor is given for holes. It would need the static permittivity and the elastic constants of this cell from DFT. No power factor is given for electrons. The electrons' conductivity mass is over 3 electron masses, so they would go only about an atomic spacing between collisions, and band transport doesn't describe them. The electrons are so heavy that they may hop, and the Seebeck coefficient of a band then doesn't apply. The bands are taken as rigid, and as they are at 0 K. Whether the crystal can be doped so far, or survives these temperatures, isn't decided here.
